# Simulated properties of K12Mg4Zn3Sn5F36, polymorph S103

The nominal charges in K12Mg4Zn3Sn5F36 are K +1, Mg +2, Zn +2, Sn +2 and F -1. A structure search gave the polymorphs and their orderings their names. “The learned potential” is the interatomic potential of that search. Our DFT code, like VASP, is a plane-wave DFT code. These logs supplement a report on the compound, whose other calculations supply the inputs that aren't derived here.

S103, an ordered state, as relaxed in r²SCAN+rVV10 with no U, in fractional coordinates:
P1; a 7.066, b 11.194, c 12.130, α 70.6, β 80.1, γ 72.3
K 0.768 0.108 0.266
K 0.213 0.037 0.998
K 0.319 0.182 0.515
K 0.148 0.717 0.253
K 0.609 0.649 0.993
K 0.051 0.558 0.760
K 0.721 0.791 0.520
K 0.672 0.954 0.735
K 0.958 0.416 0.257
K 0.428 0.342 0.004
K 0.870 0.269 0.753
K 0.499 0.485 0.510
Mg 0.812 0.179 0.510
Mg 0.463 0.414 0.255
Mg 0.115 0.641 0.003
Mg 0.919 0.339 0.012
Zn 0.373 0.258 0.761
Zn 0.557 0.569 0.758
Zn 0.005 0.486 0.503
Sn 0.190 0.895 0.786
Sn 0.738 0.995 0.017
Sn 0.188 0.838 0.511
Sn 0.282 0.077 0.271
Sn 0.634 0.755 0.242
F 0.578 0.151 0.881
F 0.184 0.373 0.636
F 0.633 0.305 0.384
F 0.286 0.529 0.130
F 0.693 0.381 0.132
F 0.149 0.296 0.891
F 0.598 0.223 0.632
F 0.231 0.448 0.378
F 0.210 0.795 0.992
F 0.291 0.102 0.762
F 0.709 0.041 0.502
F 0.378 0.264 0.252
F 0.982 0.767 0.854
F 0.373 0.929 0.547
F 0.129 0.967 0.222
F 0.092 0.228 0.145
F 0.456 0.094 0.101
F 0.953 0.019 0.858
F 0.992 0.047 0.634
F 0.021 0.159 0.381
F 0.009 0.495 0.002
F 0.665 0.713 0.752
F 0.095 0.639 0.500
F 0.788 0.856 0.299
F 0.749 0.447 0.882
F 0.332 0.680 0.648
F 0.817 0.602 0.368
F 0.575 0.901 0.956
F 0.897 0.676 0.125
F 0.342 0.594 0.890
F 0.770 0.529 0.624
F 0.438 0.745 0.419
F 0.830 0.188 0.016
F 0.462 0.415 0.757
F 0.914 0.329 0.512
F 0.542 0.567 0.258
K has 7 to 12 F at 2.51–3.10 Å (uncounted ones from 3.11); Mg has 6 F at 1.94–2.05 Å; Zn has 6 F at 1.96–2.10 Å; Sn has 3 to 5 F at 2.06–2.44 Å.
By those neighbours, the K polyhedra share corners, edges and faces with one another and form a three-dimensional network; the Mg polyhedra share corners with one another and form chains; the Zn polyhedra share corners with one another and form chains; the Sn polyhedra share corners with one another and form isolated groups. All the bonds between cations and anions together form a three-dimensional network.

A calculation below may use another cell or other axes, or relax the structure again.

## Thermal expansion and heat capacity of polymorph S103

The phonons here are calculated in the learned interatomic potential that was used for the structure search.

A harmonic crystal doesn't expand. A real one does because its frequencies change with strain, so that straining it can lower the phonons' free energy at the cost of some elastic energy. Two routes are taken. The first expands to first order about the static structure, which gives every direction. The second finds the least of the free energy over several volumes, which also gives the bulk modulus against temperature, but it keeps the static shape of the cell at each volume. Neither includes the change of frequency that the phonons' own amplitudes bring.

### Polymorph S103

The structure (P1, 60 atoms) was taken from DFT and relaxed again in the learned potential, since phonons need a structure at rest in the forces that are used. Its volume went from 14.329 to 14.433 Å³ per atom, a change of 0.7%, and the furthest that an atom moved within the cell was 0.063 Å. The conventional cell is then a = 7.097, b = 11.230 and c = 12.159 Å, with α = 70.5°, β = 79.9° and γ = 72.0°.

The force constants come from moving each of the 60 atoms of the primitive cell by ±0.02 Å along three axes, in a supercell of 2820 atoms whose shortest repeat is 36.0 Å. On a mesh of 8×6×6 wave vectors, which avoids Γ, the frequencies reach 16.28 THz and average 6.62 THz. The lowest is 0.25 THz, so none is imaginary.

The mesh's modes are spread as follows, per atom of the crystal. Each mode is divided among the elements by their shares of its kinetic energy.

| Frequency (THz) | All | F | Mg | K | Zn | Sn |
| --- | --- | --- | --- | --- | --- | --- |
| 0.00 to 0.54 | 0.0013 | 0.0004 | 0.0001 | 0.0003 | 0.0001 | 0.0004 |
| 0.54 to 1.09 | 0.0100 | 0.0032 | 0.0004 | 0.0022 | 0.0009 | 0.0033 |
| 1.09 to 1.63 | 0.0513 | 0.0152 | 0.0011 | 0.0093 | 0.0022 | 0.0234 |
| 1.63 to 2.17 | 0.1132 | 0.0352 | 0.0017 | 0.0236 | 0.0040 | 0.0487 |
| 2.17 to 2.71 | 0.1485 | 0.0546 | 0.0023 | 0.0458 | 0.0068 | 0.0390 |
| 2.71 to 3.26 | 0.2063 | 0.0719 | 0.0029 | 0.0933 | 0.0104 | 0.0278 |
| 3.26 to 3.80 | 0.2325 | 0.0809 | 0.0035 | 0.1157 | 0.0127 | 0.0197 |
| 3.80 to 4.34 | 0.2264 | 0.1002 | 0.0041 | 0.0981 | 0.0110 | 0.0129 |
| 4.34 to 4.89 | 0.2083 | 0.1099 | 0.0044 | 0.0713 | 0.0109 | 0.0119 |
| 4.89 to 5.43 | 0.1906 | 0.1116 | 0.0034 | 0.0500 | 0.0130 | 0.0126 |
| 5.43 to 5.97 | 0.1909 | 0.1271 | 0.0023 | 0.0376 | 0.0143 | 0.0095 |
| 5.97 to 6.51 | 0.1587 | 0.1126 | 0.0032 | 0.0202 | 0.0161 | 0.0066 |
| 6.51 to 7.06 | 0.1376 | 0.1050 | 0.0042 | 0.0129 | 0.0111 | 0.0045 |
| 7.06 to 7.60 | 0.1131 | 0.0904 | 0.0058 | 0.0061 | 0.0076 | 0.0030 |
| 7.60 to 8.14 | 0.1037 | 0.0864 | 0.0068 | 0.0034 | 0.0049 | 0.0023 |
| 8.14 to 8.69 | 0.1082 | 0.0906 | 0.0093 | 0.0022 | 0.0041 | 0.0021 |
| 8.69 to 9.23 | 0.0942 | 0.0760 | 0.0107 | 0.0019 | 0.0031 | 0.0026 |
| 9.23 to 9.77 | 0.0769 | 0.0643 | 0.0075 | 0.0010 | 0.0017 | 0.0023 |
| 9.77 to 10.31 | 0.0755 | 0.0592 | 0.0115 | 0.0010 | 0.0017 | 0.0021 |
| 10.31 to 10.86 | 0.0836 | 0.0625 | 0.0152 | 0.0010 | 0.0025 | 0.0023 |
| 10.86 to 11.40 | 0.0799 | 0.0592 | 0.0148 | 0.0006 | 0.0029 | 0.0024 |
| 11.40 to 11.94 | 0.0583 | 0.0430 | 0.0112 | 0.0003 | 0.0020 | 0.0018 |
| 11.94 to 12.49 | 0.0630 | 0.0414 | 0.0173 | 0.0004 | 0.0025 | 0.0014 |
| 12.49 to 13.03 | 0.0528 | 0.0364 | 0.0139 | 0.0002 | 0.0008 | 0.0013 |
| 13.03 to 13.57 | 0.0419 | 0.0287 | 0.0113 | 0.0002 | 0.0005 | 0.0012 |
| 13.57 to 14.11 | 0.0286 | 0.0217 | 0.0053 | 0.0002 | 0.0004 | 0.0010 |
| 14.11 to 14.66 | 0.0435 | 0.0331 | 0.0078 | 0.0004 | 0.0005 | 0.0017 |
| 14.66 to 15.20 | 0.0569 | 0.0446 | 0.0097 | 0.0005 | 0.0008 | 0.0014 |
| 15.20 to 15.74 | 0.0373 | 0.0293 | 0.0066 | 0.0003 | 0.0004 | 0.0008 |
| 15.74 to 16.29 | 0.0073 | 0.0052 | 0.0017 | 0.0001 | 0.0001 | 0.0002 |

#### Heat capacity and entropy

With x = hν/kT, a mode adds k·x²eˣ/(eˣ − 1)² to the heat capacity, k[x/(eˣ − 1) − ln(1 − e⁻ˣ)] to the entropy, and hν/2 + kT ln(1 − e⁻ˣ) to the free energy. These are averaged over the mesh, and given per atom. The mean square frequency is 56.92 THz², which corresponds to a Debye temperature of (h/k)·√(5⟨ν²⟩/3) = 467 K.

| T (K) | Free energy (meV) | Energy (meV) | Entropy (k) | Cv (k) | Cv (J/(g K)) |
| --- | --- | --- | --- | --- | --- |
| 0 | 41.09 | 41.09 | 0.0000 | 0.0000 | 0.0000 |
| 30 | 41.03 | 41.26 | 0.0869 | 0.2410 | 0.0589 |
| 40 | 40.92 | 41.55 | 0.1834 | 0.4437 | 0.1085 |
| 50 | 40.71 | 42.03 | 0.3055 | 0.6585 | 0.1610 |
| 75 | 39.67 | 44.00 | 0.6691 | 1.1532 | 0.2820 |
| 100 | 37.81 | 46.92 | 1.0572 | 1.5472 | 0.3783 |
| 125 | 35.12 | 50.60 | 1.4364 | 1.8488 | 0.4521 |
| 150 | 31.64 | 54.84 | 1.7947 | 2.0776 | 0.5080 |
| 200 | 22.48 | 64.51 | 2.4383 | 2.3845 | 0.5831 |
| 250 | 10.76 | 75.21 | 2.9918 | 2.5679 | 0.6280 |
| 300 | −3.19 | 86.54 | 3.4709 | 2.6831 | 0.6561 |
| 350 | −19.07 | 98.27 | 3.8906 | 2.7589 | 0.6747 |
| 400 | −36.65 | 110.28 | 4.2626 | 2.8111 | 0.6874 |
| 450 | −55.75 | 122.48 | 4.5959 | 2.8483 | 0.6965 |
| 500 | −76.21 | 134.81 | 4.8975 | 2.8756 | 0.7032 |
| 600 | −120.75 | 159.76 | 5.4253 | 2.9123 | 0.7122 |
| 700 | −169.49 | 184.96 | 5.8761 | 2.9349 | 0.7177 |
| 800 | −221.86 | 210.32 | 6.2690 | 2.9498 | 0.7214 |
| 900 | −277.41 | 235.79 | 6.6171 | 2.9602 | 0.7239 |
| 1000 | −335.80 | 261.33 | 6.9294 | 2.9677 | 0.7257 |

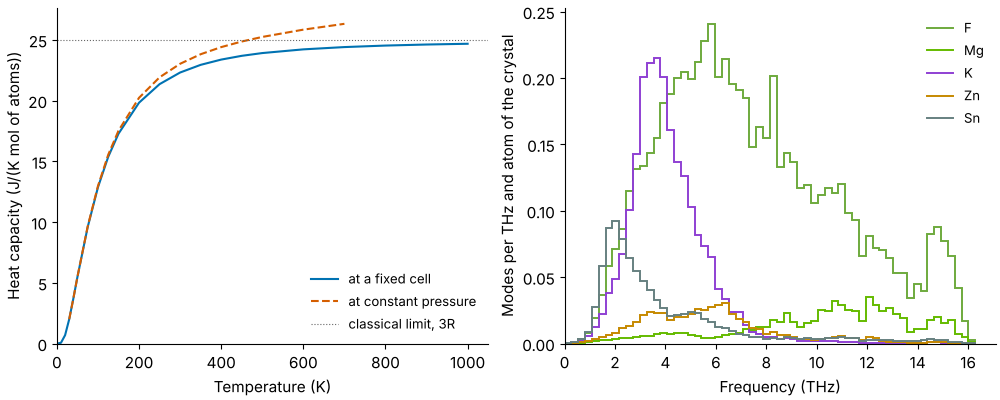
The lattice's heat capacity in S103 (left), and the density of the phonons from which it comes, divided among the elements by their shares of each mode's kinetic energy (right). The curve at constant pressure ends before the strain from warming passes 1.7% in the mean or 3% in one direction.

#### Stiffness

The cell was strained by ±0.6% in each of the six Voigt directions, with shears as engineering strains, and its atoms were relaxed each time. x, y and z are the Cartesian axes in which the conventional cell's unit vectors are a = (1.000, 0.000, 0.000), b = (0.309, 0.951, 0.000), c = (0.175, 0.294, 0.939). Stresses are in GPa, and positive in tension.

| Strain | xx | yy | zz | yz | xz | xy | Energy (meV/atom) | Largest shift (Å) |
| --- | --- | --- | --- | --- | --- | --- | --- | --- |
| +xx | 0.504 | 0.148 | 0.143 | 0.014 | −0.029 | −0.011 | 0.139 | 0.011 |
| −xx | −0.532 | −0.156 | −0.151 | −0.014 | 0.030 | 0.012 | 0.144 | 0.010 |
| +yy | 0.146 | 0.485 | 0.182 | −0.009 | −0.022 | 0.016 | 0.135 | 0.016 |
| −yy | −0.158 | −0.522 | −0.190 | 0.013 | 0.023 | −0.020 | 0.141 | 0.015 |
| +zz | 0.143 | 0.182 | 0.561 | 0.020 | −0.037 | 0.014 | 0.155 | 0.022 |
| −zz | −0.151 | −0.191 | −0.593 | −0.018 | 0.036 | −0.013 | 0.161 | 0.020 |
| +yz | 0.013 | −0.012 | 0.015 | 0.181 | 0.001 | −0.018 | 0.051 | 0.014 |
| −yz | −0.015 | 0.010 | −0.022 | −0.176 | −0.003 | 0.020 | 0.050 | 0.014 |
| +xz | −0.031 | −0.023 | −0.039 | 0.002 | 0.146 | 0.016 | 0.041 | 0.016 |
| −xz | 0.028 | 0.021 | 0.034 | −0.001 | −0.148 | −0.015 | 0.042 | 0.016 |
| +xy | −0.013 | 0.015 | 0.013 | −0.018 | 0.015 | 0.150 | 0.042 | 0.016 |
| −xy | 0.009 | −0.020 | −0.015 | 0.020 | −0.015 | −0.150 | 0.042 | 0.016 |

Each column of the stiffness is the difference between two such stresses over 0.012. So C₁₁ = (0.504 − (−0.532))/0.012 = 86.3 GPa. Making the matrix symmetric and giving it the relaxed structure's symmetry changes no entry by more than 0.1 GPa.

| C (GPa) | xx | yy | zz | yz | xz | xy |
| --- | --- | --- | --- | --- | --- | --- |
| xx | 86.3 | 25.3 | 24.5 | 2.4 | −4.9 | −1.9 |
| yy | 25.3 | 83.9 | 31.1 | −1.9 | −3.7 | 3.0 |
| zz | 24.5 | 31.1 | 96.2 | 3.1 | −6.0 | 2.3 |
| yz | 2.4 | −1.9 | 3.1 | 29.8 | 0.3 | −3.2 |
| xz | −4.9 | −3.7 | −6.0 | 0.3 | 24.5 | 2.5 |
| xy | −1.9 | 3.0 | 2.3 | −3.2 | 2.5 | 25.0 |

Its least eigenvalue is 20.9 GPa, so it resists every strain. Its inverse is the compliance S, and one over the sum of S's upper left nine entries is the static bulk modulus under even pressure, 46.2 GPa.

#### Grüneisen parameters

The force constants were calculated again in each of the twelve strained cells. A mode with eigenvector e and angular frequency ω then has γᵢ = −⟨e|∂D/∂εᵢ|e⟩/(2ω²) = −∂ln ω/∂εᵢ, where D is the dynamical matrix, and its volume parameter is the mean of γ along x, y and z. The optical modes at Γ are these. Modes within 0.005 THz share their mean. No separate long-range electric term is added to the phonons, so the splitting of longitudinal from transverse optical modes is missing at Γ and rough near it.

| Mode | THz | Mostly | γ xx | γ yy | γ zz | γ volume |
| --- | --- | --- | --- | --- | --- | --- |
| 4 | 1.29 | Sn 55% | 1.04 | 3.25 | −0.90 | 1.13 |
| 5 | 1.56 | Sn 47% | 1.31 | 1.27 | 5.16 | 2.58 |
| 6 | 1.61 | Sn 43% | 0.25 | 1.67 | 1.35 | 1.09 |
| 7 | 1.75 | Sn 57% | 1.09 | 1.70 | 2.65 | 1.82 |
| 8 | 1.88 | Sn 49% | 2.37 | 1.50 | 1.48 | 1.78 |
| 9 | 1.95 | Sn 44% | 0.90 | 2.30 | 2.09 | 1.77 |
| 10 | 1.98 | Sn 40% | 0.98 | 1.33 | 2.70 | 1.67 |
| 11 | 2.06 | Sn 36% | 1.18 | 2.52 | 1.85 | 1.85 |
| 12 | 2.13 | Sn 51% | 1.47 | 2.69 | 1.98 | 2.05 |
| 13 | 2.19 | F 33% | 1.29 | 2.09 | 3.41 | 2.26 |
| 14 | 2.30 | K 33% | 1.39 | 2.56 | 2.51 | 2.15 |
| 15 | 2.35 | F 32% | 0.69 | 1.44 | 1.51 | 1.21 |
| 16 | 2.41 | Sn 33% | 1.60 | 1.97 | 2.00 | 1.86 |
| 17 | 2.51 | F 43% | 2.35 | 1.44 | 1.97 | 1.92 |
| 18 | 2.57 | K 33% | 1.89 | 1.69 | 2.35 | 1.98 |
| 19 | 2.66 | K 56% | 2.77 | 1.34 | 1.85 | 1.99 |
| 20 | 2.73 | F 46% | 1.32 | 1.23 | 1.44 | 1.33 |
| 21 | 2.79 | F 42% | 1.92 | 1.69 | 1.78 | 1.80 |
| 22 | 2.83 | K 48% | 1.79 | 2.60 | 2.37 | 2.25 |
| 23 | 2.89 | K 43% | 1.96 | 1.15 | 2.61 | 1.90 |
| 24 | 2.93 | F 44% | 1.78 | 1.68 | 2.34 | 1.93 |
| 25 | 2.94 | K 54% | 2.87 | 1.69 | 1.64 | 2.07 |
| 26 | 2.98 | K 63% | 2.27 | 2.83 | 2.25 | 2.45 |
| 27 | 3.02 | F 50% | 2.06 | 1.33 | 2.05 | 1.81 |
| 28 | 3.06 | F 42% | 1.97 | 1.99 | 2.06 | 2.01 |
| 29 | 3.13 | K 50% | 1.72 | 1.48 | 2.81 | 2.00 |
| 30 | 3.19 | K 52% | 1.86 | 1.61 | 1.96 | 1.81 |
| 31 | 3.23 | K 55% | 2.07 | 1.72 | 2.37 | 2.05 |
| 32 | 3.24 | K 51% | 2.64 | 1.75 | 1.70 | 2.03 |
| 33 | 3.26 | K 52% | 1.96 | 1.37 | 2.27 | 1.87 |
| 34 | 3.32 | K 43% | 2.01 | 1.27 | 1.74 | 1.67 |
| 35 | 3.34 | K 50% | 1.83 | 1.64 | 1.44 | 1.64 |
| 36 | 3.40 | K 47% | 1.83 | 1.98 | 1.96 | 1.92 |
| 37 | 3.44 | K 46% | 1.52 | 2.04 | 2.15 | 1.90 |
| 38 | 3.47 | K 54% | 1.26 | 1.79 | 1.67 | 1.57 |
| 39 | 3.57 | K 61% | 1.70 | 1.50 | 2.18 | 1.80 |
| 40 | 3.61 | F 44% | 1.83 | 1.95 | 1.54 | 1.77 |
| 41 | 3.62 | K 51% | 1.50 | 1.85 | 1.63 | 1.66 |
| 42 | 3.64 | F 48% | 1.48 | 2.32 | 2.36 | 2.05 |
| 43 | 3.67 | K 43% | 1.51 | 1.67 | 2.42 | 1.87 |
| 44 | 3.71 | K 49% | 1.50 | 1.93 | 2.19 | 1.87 |
| 45 | 3.76 | K 65% | 1.54 | 2.14 | 2.12 | 1.93 |
| 46 | 3.78 | K 55% | 1.38 | 1.24 | 1.94 | 1.52 |
| 47 | 3.83 | F 44% | 1.76 | 1.62 | 1.81 | 1.73 |
| 48 | 3.88 | F 49% | 2.88 | 1.92 | 1.70 | 2.17 |
| 49 | 3.90 | K 47% | 2.00 | 1.53 | 1.64 | 1.72 |
| 50 | 3.94 | F 44% | 1.17 | 2.34 | 1.74 | 1.75 |
| 51 | 3.99 | K 45% | 2.09 | 2.16 | 1.54 | 1.93 |
| 52 | 4.03 | K 49% | 1.32 | 2.58 | 2.01 | 1.97 |
| 53 | 4.08 | F 46% | 1.66 | 1.82 | 1.70 | 1.73 |
| 54 | 4.09 | F 48% | 1.83 | 2.10 | 1.86 | 1.93 |
| 55 | 4.12 | F 49% | 1.53 | 2.58 | 1.33 | 1.81 |
| 56 | 4.16 | F 46% | 1.69 | 1.76 | 2.18 | 1.88 |
| 57 | 4.20 | F 53% | 2.48 | 1.60 | 1.67 | 1.92 |
| 58 | 4.22 | F 57% | 1.04 | 1.82 | 1.90 | 1.59 |
| 59 | 4.28 | K 46% | 1.33 | 3.01 | 1.02 | 1.79 |
| 60 | 4.31 | K 48% | 1.80 | 1.88 | 2.07 | 1.91 |
| 61 | 4.35 | F 67% | 2.21 | 1.94 | 1.30 | 1.82 |
| 62 | 4.43 | F 58% | 1.71 | 1.97 | 1.38 | 1.69 |
| 63 | 4.48 | F 58% | 2.05 | 2.28 | 1.67 | 2.00 |
| 64 | 4.52 | F 44% | 1.67 | 2.80 | 1.52 | 2.00 |
| 65 | 4.54 | F 55% | 1.31 | 2.15 | 1.85 | 1.77 |
| 66 | 4.61 | F 53% | 1.98 | 1.82 | 1.53 | 1.78 |
| 67 | 4.66 | F 58% | 1.64 | 2.20 | 1.36 | 1.73 |
| 68 | 4.69 | F 53% | 0.96 | 1.76 | 1.79 | 1.50 |
| 69 | 4.72 | F 52% | 1.62 | 1.71 | 1.42 | 1.59 |
| 70 | 4.76 | F 64% | 1.47 | 2.04 | 1.16 | 1.56 |
| 71 | 4.85 | F 56% | 1.58 | 1.53 | 1.20 | 1.44 |
| 72 | 4.86 | F 49% | 1.25 | 1.56 | 0.92 | 1.24 |
| 73 | 4.90 | F 59% | 1.77 | 2.04 | 1.25 | 1.68 |
| 74 | 4.97 | F 52% | 1.98 | 1.95 | 1.17 | 1.70 |
| 75 | 5.01 | F 56% | 1.52 | 1.44 | 1.05 | 1.33 |
| 76 | 5.02 | F 58% | 1.41 | 2.05 | 1.43 | 1.63 |
| 77 | 5.04 | F 74% | 0.84 | 1.60 | 0.89 | 1.11 |
| 78 | 5.09 | F 47% | 1.32 | 1.69 | 1.31 | 1.44 |
| 79 | 5.16 | F 52% | 1.65 | 1.63 | 1.16 | 1.48 |
| 80 | 5.19 | F 61% | 1.16 | 1.53 | 1.24 | 1.31 |
| 81 | 5.24 | F 56% | 1.35 | 1.06 | 1.50 | 1.30 |
| 82 | 5.32 | F 65% | 1.26 | 1.22 | 1.08 | 1.19 |
| 83 | 5.39 | F 68% | 1.23 | 1.29 | 1.52 | 1.35 |
| 84 | 5.43 | F 70% | 1.16 | 1.10 | 1.48 | 1.25 |
| 85 | 5.47 | F 55% | 1.08 | 1.50 | 1.71 | 1.43 |
| 86 | 5.49 | F 66% | 1.16 | 1.47 | 1.20 | 1.28 |
| 87 | 5.59 | F 68% | 1.33 | 1.18 | 0.95 | 1.15 |
| 88 | 5.61 | F 64% | 1.33 | 1.06 | 1.28 | 1.22 |
| 89 | 5.66 | F 65% | 0.72 | 1.50 | 1.14 | 1.12 |
| 90 | 5.74 | F 66% | 1.43 | 1.02 | 1.47 | 1.31 |
| 91 | 5.75 | F 71% | 1.29 | 1.06 | 1.62 | 1.32 |
| 92 | 5.85 | F 63% | 1.48 | 1.35 | 1.16 | 1.33 |
| 93 | 5.88 | F 64% | 1.19 | 1.25 | 1.03 | 1.15 |
| 94 | 5.92 | F 62% | 1.40 | 1.15 | 1.50 | 1.35 |
| 95 | 5.96 | F 75% | 1.05 | 1.28 | 0.75 | 1.03 |
| 96 | 6.02 | F 77% | 1.10 | 1.11 | 0.98 | 1.06 |
| 97 | 6.06 | F 61% | 1.24 | 1.30 | 1.03 | 1.19 |
| 98 | 6.14 | F 72% | 1.06 | 1.26 | 1.13 | 1.15 |
| 99 | 6.19 | F 68% | 1.20 | 1.30 | 1.14 | 1.21 |
| 100 | 6.26 | F 78% | 0.96 | 1.35 | 1.84 | 1.39 |
| 101 | 6.30 | F 84% | 0.86 | 1.23 | 1.46 | 1.18 |
| 102 | 6.34 | F 73% | 1.00 | 1.11 | 1.81 | 1.30 |
| 103 | 6.38 | F 71% | 1.23 | 0.97 | 1.21 | 1.14 |
| 104 | 6.40 | F 72% | 0.85 | 0.51 | 1.27 | 0.88 |
| 105 | 6.51 | F 79% | 0.81 | 1.15 | 1.31 | 1.09 |
| 106 | 6.52 | F 77% | 1.03 | 1.06 | 1.46 | 1.18 |
| 107 | 6.59 | F 77% | 0.97 | 1.04 | 1.13 | 1.05 |
| 108 | 6.70 | F 72% | 0.92 | 1.03 | 1.65 | 1.20 |
| 109 | 6.72 | F 84% | 1.02 | 1.12 | 0.99 | 1.04 |
| 110 | 6.81 | F 64% | 1.26 | 0.94 | 1.31 | 1.17 |
| 111 | 6.90 | F 75% | 0.78 | 1.13 | 1.52 | 1.14 |
| 112 | 6.91 | F 69% | 1.01 | 1.04 | 1.36 | 1.14 |
| 113 | 7.01 | F 80% | 0.93 | 0.82 | 1.57 | 1.11 |
| 114 | 7.06 | F 78% | 0.90 | 1.03 | 1.38 | 1.10 |
| 115 | 7.17 | F 78% | 1.02 | 1.11 | 0.99 | 1.04 |
| 116 | 7.25 | F 86% | 0.88 | 1.24 | 1.34 | 1.15 |
| 117 | 7.37 | F 82% | 0.73 | 0.89 | 1.09 | 0.90 |
| 118 | 7.39 | F 81% | 0.90 | 0.58 | 1.04 | 0.84 |
| 119 | 7.50 | F 78% | 0.85 | 0.88 | 0.99 | 0.91 |
| 120 | 7.61 | F 83% | 1.12 | 1.14 | 0.97 | 1.07 |
| 121 | 7.66 | F 79% | 0.73 | 0.90 | 0.83 | 0.82 |
| 122 | 7.67 | F 74% | 1.41 | 1.23 | 0.94 | 1.19 |
| 123 | 7.83 | F 82% | 0.87 | 1.06 | 0.81 | 0.91 |
| 124 | 7.96 | F 83% | 0.88 | 1.05 | 0.63 | 0.86 |
| 125 | 8.07 | F 86% | 1.20 | 1.41 | 0.82 | 1.14 |
| 126 | 8.16 | F 84% | 0.84 | 0.89 | 0.82 | 0.85 |
| 127 | 8.22 | F 84% | 1.04 | 0.96 | 1.02 | 1.00 |
| 128 | 8.38 | F 85% | 1.06 | 1.03 | 0.84 | 0.98 |
| 129 | 8.44 | F 89% | 0.80 | 0.92 | 0.91 | 0.88 |
| 130 | 8.47 | F 79% | 1.21 | 1.24 | 1.23 | 1.23 |
| 131 | 8.49 | F 88% | 1.22 | 1.02 | 1.17 | 1.14 |
| 132 | 8.57 | F 81% | 0.97 | 1.36 | 0.85 | 1.06 |
| 133 | 8.65 | F 85% | 1.09 | 0.97 | 0.96 | 1.01 |
| 134 | 8.78 | F 73% | 0.93 | 0.67 | 1.18 | 0.93 |
| 135 | 8.90 | F 80% | 1.05 | 0.69 | 1.32 | 1.02 |
| 136 | 8.95 | F 77% | 0.88 | 1.09 | 0.94 | 0.97 |
| 137 | 9.02 | F 83% | 1.22 | 1.02 | 1.56 | 1.26 |
| 138 | 9.16 | F 84% | 0.99 | 0.95 | 1.09 | 1.01 |
| 139 | 9.29 | F 89% | 0.95 | 1.02 | 0.68 | 0.88 |
| 140 | 9.39 | F 91% | 1.45 | 0.99 | 1.61 | 1.35 |
| 141 | 9.51 | F 82% | 1.01 | 0.73 | 0.81 | 0.85 |
| 142 | 9.63 | F 81% | 1.08 | 0.87 | 1.38 | 1.11 |
| 143 | 9.83 | F 85% | 1.26 | 1.00 | 1.15 | 1.14 |
| 144 | 9.93 | F 81% | 1.18 | 0.97 | 1.05 | 1.06 |
| 145 | 10.02 | F 78% | 0.95 | 0.80 | 1.17 | 0.98 |
| 146 | 10.22 | F 88% | 0.65 | 0.40 | 0.79 | 0.61 |
| 147 | 10.30 | F 75% | 0.52 | 0.33 | 0.67 | 0.50 |
| 148 | 10.37 | F 75% | 0.84 | 0.52 | 1.04 | 0.80 |
| 149 | 10.42 | F 67% | 1.02 | 0.50 | 1.04 | 0.85 |
| 150 | 10.43 | F 73% | 1.05 | 0.57 | 1.38 | 1.00 |
| 151 | 10.72 | F 68% | 1.28 | 0.71 | 1.40 | 1.13 |
| 152 | 10.78 | F 70% | 0.83 | 0.31 | 0.84 | 0.66 |
| 153 | 10.81 | F 68% | 1.14 | 0.56 | 1.42 | 1.04 |
| 154 | 10.95 | F 77% | 0.58 | 0.56 | 0.61 | 0.58 |
| 155 | 11.09 | F 76% | 0.90 | 0.73 | 0.97 | 0.86 |
| 156 | 11.21 | F 75% | 1.08 | 0.76 | 0.93 | 0.92 |
| 157 | 11.34 | F 63% | 1.51 | 0.44 | 1.71 | 1.22 |
| 158 | 11.45 | F 79% | 0.81 | 0.55 | 0.58 | 0.65 |
| 159 | 11.54 | F 78% | 0.51 | 0.54 | 0.12 | 0.39 |
| 160 | 11.73 | F 74% | 1.17 | 0.88 | 1.71 | 1.26 |
| 161 | 11.81 | F 76% | 1.12 | 0.65 | 1.46 | 1.08 |
| 162 | 12.03 | F 61% | 0.93 | 0.89 | 1.06 | 0.96 |
| 163 | 12.19 | Mg 49% | 0.94 | 0.43 | 1.55 | 0.97 |
| 164 | 12.34 | F 72% | 0.98 | 1.48 | 0.45 | 0.97 |
| 165 | 12.50 | F 77% | 0.99 | 0.71 | 1.26 | 0.99 |
| 166 | 12.57 | F 81% | 0.93 | 0.55 | 1.02 | 0.83 |
| 167 | 12.80 | F 67% | 1.19 | 0.58 | 1.58 | 1.12 |
| 168 | 13.06 | F 66% | 1.04 | 1.37 | 0.98 | 1.13 |
| 169 | 13.29 | F 58% | 0.94 | 1.31 | 0.23 | 0.82 |
| 170 | 13.55 | F 68% | 0.84 | 0.91 | 0.66 | 0.80 |
| 171 | 13.82 | F 67% | 0.70 | 0.85 | −0.04 | 0.50 |
| 172 | 14.13 | F 82% | 0.69 | 0.68 | −0.05 | 0.44 |
| 173 | 14.13 | F 74% | 0.69 | 0.68 | −0.05 | 0.44 |
| 174 | 14.45 | F 80% | 0.97 | 0.87 | 0.89 | 0.91 |
| 175 | 14.74 | F 75% | 1.18 | 0.76 | 1.47 | 1.14 |
| 176 | 14.85 | F 74% | 0.88 | 0.65 | 0.84 | 0.79 |
| 177 | 14.96 | F 85% | 0.87 | 0.62 | 0.87 | 0.79 |
| 178 | 15.24 | F 83% | 0.90 | 0.50 | 1.29 | 0.90 |
| 179 | 15.29 | F 75% | 1.10 | 0.52 | 1.58 | 1.07 |
| 180 | 15.55 | F 86% | 0.88 | 0.38 | 1.32 | 0.86 |

Over the whole mesh, with the branches numbered by frequency at each wave vector:

| Branch | Range (THz) | Mean γ | Its standard deviation | Heat capacity at 300 K (k) | Mostly |
| --- | --- | --- | --- | --- | --- |
| 1 | 0.25 to 1.47 | 2.13 | 0.37 | 0.997 | Sn 43% |
| 2 | 0.32 to 1.64 | 1.98 | 0.32 | 0.996 | Sn 41% |
| 3 | 0.50 to 1.73 | 1.88 | 0.36 | 0.996 | Sn 46% |
| 4 | 1.26 to 1.77 | 1.94 | 0.40 | 0.995 | Sn 45% |
| 5 | 1.44 to 1.89 | 1.89 | 0.39 | 0.994 | Sn 43% |
| 6 | 1.57 to 2.00 | 1.80 | 0.31 | 0.993 | Sn 43% |
| 7 | 1.66 to 2.05 | 1.78 | 0.30 | 0.993 | Sn 46% |
| 8 | 1.72 to 2.12 | 1.79 | 0.27 | 0.992 | Sn 44% |
| 9 | 1.83 to 2.18 | 1.85 | 0.30 | 0.991 | Sn 42% |
| 10 | 1.92 to 2.23 | 1.74 | 0.22 | 0.991 | Sn 40% |
| 11 | 2.03 to 2.31 | 1.94 | 0.24 | 0.990 | Sn 35% |
| 12 | 2.06 to 2.41 | 1.91 | 0.20 | 0.989 | Sn 34% |
| 13 | 2.17 to 2.45 | 1.92 | 0.23 | 0.989 | F 34% |
| 14 | 2.25 to 2.48 | 1.87 | 0.17 | 0.988 | F 35% |
| 15 | 2.32 to 2.53 | 1.88 | 0.19 | 0.987 | F 36% |
| 16 | 2.38 to 2.58 | 1.87 | 0.18 | 0.987 | F 37% |
| 17 | 2.45 to 2.62 | 1.92 | 0.17 | 0.986 | F 38% |
| 18 | 2.53 to 2.67 | 1.87 | 0.15 | 0.986 | F 39% |
| 19 | 2.60 to 2.73 | 1.85 | 0.16 | 0.985 | F 39% |
| 20 | 2.65 to 2.76 | 1.82 | 0.17 | 0.984 | F 40% |
| 21 | 2.70 to 2.81 | 1.82 | 0.17 | 0.984 | F 41% |
| 22 | 2.76 to 2.87 | 1.86 | 0.16 | 0.983 | F 39% |
| 23 | 2.82 to 2.90 | 1.88 | 0.16 | 0.983 | K 42% |
| 24 | 2.87 to 2.95 | 1.92 | 0.16 | 0.982 | K 44% |
| 25 | 2.91 to 3.00 | 1.94 | 0.15 | 0.982 | K 46% |
| 26 | 2.96 to 3.03 | 1.93 | 0.16 | 0.981 | K 47% |
| 27 | 3.00 to 3.09 | 1.88 | 0.15 | 0.981 | K 47% |
| 28 | 3.04 to 3.14 | 1.90 | 0.16 | 0.980 | K 46% |
| 29 | 3.08 to 3.17 | 1.86 | 0.13 | 0.979 | K 49% |
| 30 | 3.13 to 3.22 | 1.89 | 0.12 | 0.979 | K 51% |
| 31 | 3.16 to 3.25 | 1.93 | 0.14 | 0.978 | K 52% |
| 32 | 3.20 to 3.28 | 1.97 | 0.16 | 0.978 | K 52% |
| 33 | 3.25 to 3.31 | 1.94 | 0.15 | 0.977 | K 50% |
| 34 | 3.29 to 3.36 | 1.89 | 0.14 | 0.977 | K 49% |
| 35 | 3.33 to 3.42 | 1.88 | 0.14 | 0.976 | K 49% |
| 36 | 3.37 to 3.45 | 1.87 | 0.14 | 0.976 | K 49% |
| 37 | 3.39 to 3.49 | 1.86 | 0.13 | 0.975 | K 50% |
| 38 | 3.44 to 3.52 | 1.87 | 0.13 | 0.975 | K 51% |
| 39 | 3.47 to 3.57 | 1.88 | 0.12 | 0.974 | K 51% |
| 40 | 3.52 to 3.60 | 1.88 | 0.13 | 0.973 | K 51% |
| 41 | 3.56 to 3.63 | 1.84 | 0.12 | 0.973 | K 50% |
| 42 | 3.59 to 3.69 | 1.84 | 0.13 | 0.972 | K 50% |
| 43 | 3.63 to 3.72 | 1.85 | 0.14 | 0.972 | K 50% |
| 44 | 3.67 to 3.75 | 1.84 | 0.12 | 0.971 | K 49% |
| 45 | 3.71 to 3.80 | 1.85 | 0.15 | 0.971 | K 47% |
| 46 | 3.75 to 3.83 | 1.90 | 0.13 | 0.970 | K 49% |
| 47 | 3.78 to 3.87 | 1.88 | 0.13 | 0.969 | K 48% |
| 48 | 3.80 to 3.90 | 1.86 | 0.14 | 0.969 | K 47% |
| 49 | 3.86 to 3.94 | 1.82 | 0.13 | 0.968 | K 46% |
| 50 | 3.89 to 3.98 | 1.79 | 0.14 | 0.968 | K 45% |
| 51 | 3.92 to 4.02 | 1.79 | 0.15 | 0.967 | K 44% |
| 52 | 3.95 to 4.07 | 1.77 | 0.13 | 0.966 | K 45% |
| 53 | 3.99 to 4.10 | 1.79 | 0.14 | 0.966 | K 44% |
| 54 | 4.03 to 4.14 | 1.81 | 0.14 | 0.965 | F 44% |
| 55 | 4.09 to 4.18 | 1.80 | 0.15 | 0.964 | F 45% |
| 56 | 4.12 to 4.23 | 1.74 | 0.14 | 0.964 | F 48% |
| 57 | 4.18 to 4.27 | 1.73 | 0.12 | 0.963 | F 49% |
| 58 | 4.21 to 4.31 | 1.67 | 0.13 | 0.962 | F 50% |
| 59 | 4.26 to 4.34 | 1.71 | 0.12 | 0.961 | F 50% |
| 60 | 4.30 to 4.39 | 1.69 | 0.11 | 0.961 | F 51% |
| 61 | 4.36 to 4.43 | 1.69 | 0.11 | 0.960 | F 51% |
| 62 | 4.39 to 4.49 | 1.71 | 0.12 | 0.959 | F 52% |
| 63 | 4.43 to 4.51 | 1.70 | 0.10 | 0.958 | F 51% |
| 64 | 4.46 to 4.56 | 1.69 | 0.10 | 0.958 | F 52% |
| 65 | 4.52 to 4.62 | 1.66 | 0.13 | 0.957 | F 51% |
| 66 | 4.54 to 4.69 | 1.66 | 0.12 | 0.956 | F 54% |
| 67 | 4.59 to 4.73 | 1.65 | 0.11 | 0.955 | F 54% |
| 68 | 4.66 to 4.77 | 1.61 | 0.11 | 0.954 | F 54% |
| 69 | 4.68 to 4.80 | 1.59 | 0.10 | 0.953 | F 53% |
| 70 | 4.73 to 4.85 | 1.58 | 0.11 | 0.953 | F 54% |
| 71 | 4.77 to 4.88 | 1.56 | 0.10 | 0.952 | F 54% |
| 72 | 4.82 to 4.92 | 1.56 | 0.10 | 0.951 | F 54% |
| 73 | 4.86 to 4.97 | 1.51 | 0.10 | 0.950 | F 54% |
| 74 | 4.90 to 5.00 | 1.51 | 0.10 | 0.949 | F 55% |
| 75 | 4.96 to 5.04 | 1.50 | 0.10 | 0.948 | F 56% |
| 76 | 5.00 to 5.09 | 1.48 | 0.09 | 0.947 | F 57% |
| 77 | 5.04 to 5.14 | 1.46 | 0.11 | 0.946 | F 58% |
| 78 | 5.10 to 5.20 | 1.41 | 0.10 | 0.945 | F 59% |
| 79 | 5.15 to 5.24 | 1.36 | 0.11 | 0.944 | F 60% |
| 80 | 5.19 to 5.31 | 1.32 | 0.09 | 0.943 | F 60% |
| 81 | 5.26 to 5.33 | 1.32 | 0.08 | 0.942 | F 59% |
| 82 | 5.29 to 5.39 | 1.28 | 0.08 | 0.941 | F 63% |
| 83 | 5.35 to 5.44 | 1.28 | 0.07 | 0.940 | F 63% |
| 84 | 5.40 to 5.49 | 1.29 | 0.07 | 0.939 | F 63% |
| 85 | 5.44 to 5.53 | 1.26 | 0.07 | 0.938 | F 64% |
| 86 | 5.48 to 5.56 | 1.24 | 0.08 | 0.937 | F 65% |
| 87 | 5.53 to 5.61 | 1.22 | 0.10 | 0.936 | F 65% |
| 88 | 5.58 to 5.67 | 1.24 | 0.07 | 0.935 | F 68% |
| 89 | 5.62 to 5.73 | 1.25 | 0.08 | 0.934 | F 67% |
| 90 | 5.67 to 5.78 | 1.25 | 0.08 | 0.933 | F 67% |
| 91 | 5.74 to 5.82 | 1.19 | 0.10 | 0.932 | F 68% |
| 92 | 5.78 to 5.86 | 1.20 | 0.10 | 0.931 | F 68% |
| 93 | 5.82 to 5.91 | 1.21 | 0.07 | 0.930 | F 67% |
| 94 | 5.87 to 5.95 | 1.20 | 0.08 | 0.929 | F 69% |
| 95 | 5.92 to 6.02 | 1.21 | 0.08 | 0.928 | F 69% |
| 96 | 5.97 to 6.06 | 1.17 | 0.09 | 0.926 | F 70% |
| 97 | 6.01 to 6.11 | 1.13 | 0.11 | 0.925 | F 69% |
| 98 | 6.07 to 6.20 | 1.16 | 0.08 | 0.924 | F 70% |
| 99 | 6.11 to 6.24 | 1.17 | 0.08 | 0.922 | F 70% |
| 100 | 6.17 to 6.29 | 1.17 | 0.09 | 0.921 | F 70% |
| 101 | 6.25 to 6.34 | 1.15 | 0.08 | 0.920 | F 71% |
| 102 | 6.30 to 6.41 | 1.18 | 0.11 | 0.918 | F 72% |
| 103 | 6.36 to 6.45 | 1.18 | 0.11 | 0.917 | F 72% |
| 104 | 6.40 to 6.51 | 1.16 | 0.10 | 0.915 | F 74% |
| 105 | 6.46 to 6.58 | 1.16 | 0.10 | 0.914 | F 76% |
| 106 | 6.54 to 6.64 | 1.09 | 0.09 | 0.912 | F 76% |
| 107 | 6.61 to 6.71 | 1.13 | 0.09 | 0.911 | F 76% |
| 108 | 6.67 to 6.77 | 1.10 | 0.10 | 0.909 | F 75% |
| 109 | 6.71 to 6.88 | 1.07 | 0.09 | 0.907 | F 76% |
| 110 | 6.79 to 6.94 | 1.09 | 0.09 | 0.905 | F 76% |
| 111 | 6.86 to 6.99 | 1.11 | 0.10 | 0.904 | F 77% |
| 112 | 6.94 to 7.07 | 1.13 | 0.09 | 0.902 | F 77% |
| 113 | 6.98 to 7.13 | 1.12 | 0.09 | 0.900 | F 78% |
| 114 | 7.02 to 7.20 | 1.04 | 0.10 | 0.899 | F 78% |
| 115 | 7.11 to 7.25 | 1.01 | 0.10 | 0.897 | F 80% |
| 116 | 7.17 to 7.33 | 1.01 | 0.08 | 0.895 | F 81% |
| 117 | 7.26 to 7.48 | 1.02 | 0.07 | 0.892 | F 81% |
| 118 | 7.32 to 7.53 | 0.98 | 0.10 | 0.890 | F 81% |
| 119 | 7.41 to 7.64 | 0.98 | 0.09 | 0.888 | F 80% |
| 120 | 7.48 to 7.71 | 0.98 | 0.12 | 0.885 | F 82% |
| 121 | 7.63 to 7.77 | 0.98 | 0.12 | 0.882 | F 81% |
| 122 | 7.71 to 7.86 | 0.99 | 0.10 | 0.880 | F 82% |
| 123 | 7.80 to 7.95 | 1.01 | 0.12 | 0.878 | F 84% |
| 124 | 7.88 to 8.03 | 0.97 | 0.12 | 0.875 | F 84% |
| 125 | 7.94 to 8.12 | 1.03 | 0.15 | 0.873 | F 85% |
| 126 | 8.06 to 8.23 | 0.98 | 0.13 | 0.870 | F 85% |
| 127 | 8.13 to 8.34 | 1.02 | 0.10 | 0.868 | F 86% |
| 128 | 8.21 to 8.41 | 1.04 | 0.12 | 0.865 | F 86% |
| 129 | 8.29 to 8.44 | 1.08 | 0.16 | 0.863 | F 84% |
| 130 | 8.35 to 8.53 | 1.08 | 0.11 | 0.861 | F 83% |
| 131 | 8.45 to 8.60 | 1.08 | 0.15 | 0.859 | F 83% |
| 132 | 8.56 to 8.71 | 0.95 | 0.14 | 0.855 | F 81% |
| 133 | 8.64 to 8.83 | 0.92 | 0.09 | 0.852 | F 78% |
| 134 | 8.74 to 8.91 | 0.95 | 0.09 | 0.849 | F 79% |
| 135 | 8.81 to 8.99 | 0.98 | 0.14 | 0.846 | F 79% |
| 136 | 8.92 to 9.09 | 1.06 | 0.15 | 0.844 | F 81% |
| 137 | 8.99 to 9.20 | 1.19 | 0.17 | 0.841 | F 84% |
| 138 | 9.13 to 9.34 | 1.11 | 0.17 | 0.837 | F 83% |
| 139 | 9.23 to 9.41 | 1.04 | 0.14 | 0.833 | F 85% |
| 140 | 9.37 to 9.52 | 1.09 | 0.13 | 0.829 | F 84% |
| 141 | 9.49 to 9.64 | 1.07 | 0.12 | 0.826 | F 83% |
| 142 | 9.55 to 9.79 | 1.04 | 0.15 | 0.822 | F 83% |
| 143 | 9.70 to 9.93 | 1.04 | 0.15 | 0.818 | F 83% |
| 144 | 9.84 to 10.06 | 0.95 | 0.14 | 0.813 | F 80% |
| 145 | 9.95 to 10.16 | 0.89 | 0.10 | 0.810 | F 80% |
| 146 | 10.07 to 10.27 | 0.77 | 0.14 | 0.806 | F 78% |
| 147 | 10.17 to 10.39 | 0.85 | 0.10 | 0.802 | F 72% |
| 148 | 10.28 to 10.46 | 0.81 | 0.15 | 0.799 | F 77% |
| 149 | 10.41 to 10.61 | 0.92 | 0.16 | 0.795 | F 77% |
| 150 | 10.47 to 10.72 | 0.90 | 0.18 | 0.791 | F 75% |
| 151 | 10.63 to 10.83 | 0.96 | 0.19 | 0.787 | F 73% |
| 152 | 10.76 to 10.92 | 0.89 | 0.20 | 0.783 | F 72% |
| 153 | 10.83 to 11.01 | 0.89 | 0.16 | 0.780 | F 74% |
| 154 | 10.96 to 11.08 | 0.91 | 0.15 | 0.777 | F 75% |
| 155 | 11.04 to 11.21 | 0.87 | 0.12 | 0.773 | F 75% |
| 156 | 11.15 to 11.36 | 0.87 | 0.18 | 0.769 | F 74% |
| 157 | 11.32 to 11.50 | 0.86 | 0.17 | 0.764 | F 73% |
| 158 | 11.39 to 11.62 | 0.80 | 0.15 | 0.760 | F 72% |
| 159 | 11.48 to 11.79 | 0.82 | 0.16 | 0.755 | F 74% |
| 160 | 11.67 to 11.92 | 0.97 | 0.12 | 0.749 | F 76% |
| 161 | 11.82 to 12.13 | 0.91 | 0.08 | 0.742 | F 67% |
| 162 | 12.02 to 12.27 | 1.02 | 0.11 | 0.737 | F 63% |
| 163 | 12.14 to 12.42 | 0.94 | 0.10 | 0.733 | F 66% |
| 164 | 12.31 to 12.51 | 1.03 | 0.14 | 0.727 | F 67% |
| 165 | 12.47 to 12.67 | 0.98 | 0.11 | 0.722 | F 70% |
| 166 | 12.63 to 12.90 | 0.98 | 0.17 | 0.715 | F 70% |
| 167 | 12.80 to 13.03 | 0.99 | 0.11 | 0.710 | F 67% |
| 168 | 12.99 to 13.32 | 0.85 | 0.11 | 0.701 | F 67% |
| 169 | 13.18 to 13.55 | 0.83 | 0.11 | 0.694 | F 67% |
| 170 | 13.32 to 13.81 | 0.67 | 0.13 | 0.686 | F 74% |
| 171 | 13.66 to 14.08 | 0.72 | 0.20 | 0.673 | F 77% |
| 172 | 14.04 to 14.30 | 0.50 | 0.17 | 0.664 | F 73% |
| 173 | 14.15 to 14.56 | 0.67 | 0.14 | 0.653 | F 76% |
| 174 | 14.43 to 14.74 | 0.76 | 0.10 | 0.647 | F 79% |
| 175 | 14.64 to 14.85 | 0.98 | 0.11 | 0.642 | F 79% |
| 176 | 14.76 to 15.01 | 0.84 | 0.11 | 0.636 | F 76% |
| 177 | 14.89 to 15.19 | 0.81 | 0.08 | 0.630 | F 79% |
| 178 | 15.09 to 15.48 | 0.89 | 0.13 | 0.623 | F 78% |
| 179 | 15.27 to 15.62 | 0.99 | 0.13 | 0.617 | F 77% |
| 180 | 15.55 to 16.28 | 0.83 | 0.05 | 0.604 | F 78% |

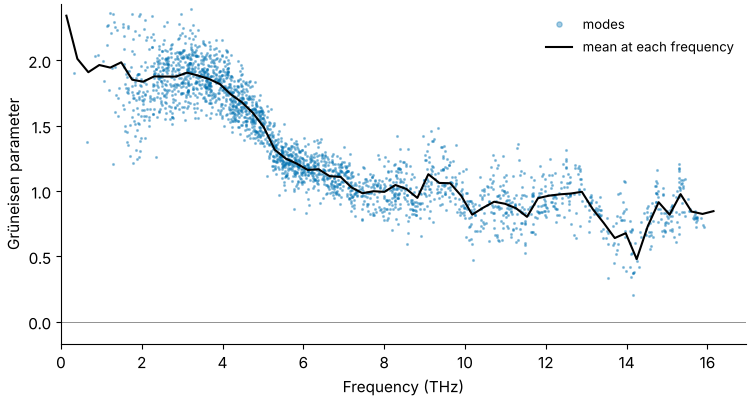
The volume Grüneisen parameters of 2,500 modes of S103 picked at random from the mesh, of which 8 lie outside the plot. A positive one softens as the crystal swells. Modes with a negative one hold 0.0% of the heat capacity at 300 K.

#### Expansion to first order

Warming at a fixed cell builds up a thermal pressure, positive in compression, whose slope with temperature is Σ c·γᵢ/V over the modes, where c is a mode's heat capacity. Letting the cell yield turns that into α = S·Σ c·γ/V. At 300 K, Cv = 2.6831 k per atom and V = 14.433 Å³ per atom, so Cv/V = 2.5667 MPa/K.

| Direction | γ, weighted by heat capacity | Thermal pressure's slope (MPa/K) | α (10⁻⁶/K) |
| --- | --- | --- | --- |
| xx | 1.357 | 3.483 | 26.40 |
| yy | 1.392 | 3.572 | 26.15 |
| zz | 1.442 | 3.701 | 24.44 |
| yz | −0.045 | −0.116 | −7.91 |
| xz | −0.054 | −0.138 | 10.61 |
| xy | −0.027 | −0.070 | −8.27 |

The first three add up to a volume coefficient of 77.0×10⁻⁶/K, and the shears are engineering strains. The tensor's principal values are 20.0, 22.4, 34.6×10⁻⁶/K. Zero-point motion alone swells the static cell by 1.11% in volume. The heat capacity at constant pressure adds T·V·α·C·α, which is 0.0865 k per atom at 300 K.

| T (K) | γ = αBV/Cv | α along a (10⁻⁶/K) | along b | along c | α volume | Volume over the static one (%) | Cp (J/(K mol of atoms)) |
| --- | --- | --- | --- | --- | --- | --- | --- |
| 30 | 1.949 | 3.18 | 2.56 | 2.76 | 9.71 | 1.119 | 2.005 |
| 40 | 1.874 | 5.75 | 4.84 | 5.06 | 17.21 | 1.133 | 3.695 |
| 50 | 1.807 | 8.28 | 7.20 | 7.33 | 24.63 | 1.153 | 5.488 |
| 75 | 1.675 | 13.41 | 12.13 | 11.98 | 39.96 | 1.235 | 9.638 |
| 100 | 1.584 | 17.03 | 15.55 | 15.29 | 50.72 | 1.349 | 12.969 |
| 125 | 1.523 | 19.63 | 17.93 | 17.66 | 58.26 | 1.486 | 15.544 |
| 150 | 1.481 | 21.53 | 19.61 | 19.39 | 63.67 | 1.639 | 17.520 |
| 200 | 1.431 | 24.02 | 21.76 | 21.64 | 70.57 | 1.976 | 20.229 |
| 250 | 1.403 | 25.48 | 22.99 | 22.96 | 74.54 | 2.340 | 21.913 |
| 300 | 1.387 | 26.40 | 23.74 | 23.78 | 76.98 | 2.719 | 23.028 |
| 350 | 1.377 | 26.99 | 24.24 | 24.32 | 78.57 | 3.108 | 23.813 |
| 400 | 1.370 | 27.41 | 24.57 | 24.69 | 79.66 | 3.504 | 24.399 |
| 450 | 1.365 | 27.70 | 24.81 | 24.95 | 80.43 | 3.904 | 24.859 |
| 500 | 1.361 | 27.91 | 24.98 | 25.14 | 80.99 | 4.308 | 25.236 |
| 600 | 1.357 | 28.20 | 25.22 | 25.40 | 81.74 | 5.122 | 25.836 |
| 700 | 1.354 | 28.38 | 25.36 | 25.56 | 82.21 | 5.942 | 26.316 |

Under 30 K the mesh is too coarse for the few modes that count. By 800 K the strain from warming has passed 1.7% in the mean or 3% in one direction, and a theory of first order gives no value.

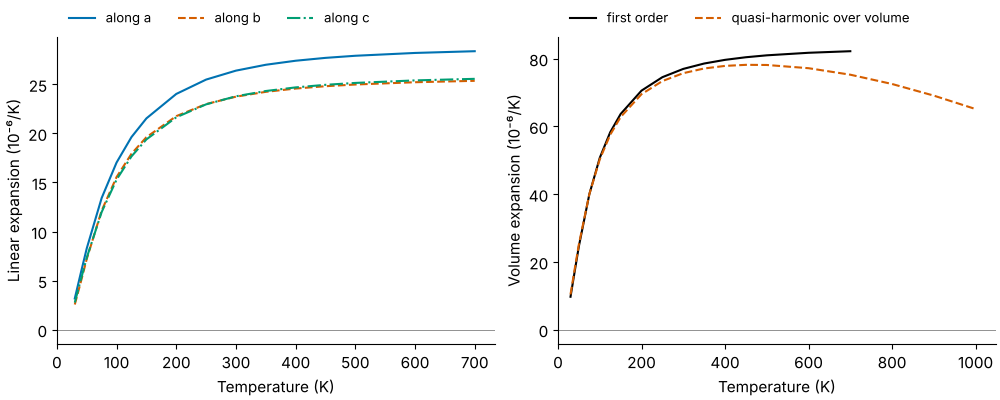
The coefficients of thermal expansion of S103, along the conventional cell's axes to first order (left) and of its volume (right). The first-order curves end before the strain from warming passes 1.7% in the mean or 3% in one direction. The quasi-harmonic curve ends where its least free energy leaves the volumes in the fit, or at 1,000 K.

#### The quasi-harmonic approximation over volume

At each of these volumes the cell's shape and the atoms were relaxed in the static potential, and the phonons were calculated again. Energies are in meV per atom, the static one being measured from the static minimum.

| Change (%) | Volume (Å³/atom) | Static energy | Static pressure (GPa) | Lowest mode (THz) | Mean (THz) | Phonons' free energy at 0 K | 300 K | 600 K | 900 K | In the fit |
| --- | --- | --- | --- | --- | --- | --- | --- | --- | --- | --- |
| −3.5 | 13.928 | 2.79 | 1.843 | 0.28 | 6.903 | 42.82 | 0.85 | −113.17 | −266.19 | no |
| −2.0 | 14.144 | 0.88 | 0.997 | 0.27 | 6.779 | 42.06 | −0.89 | −116.44 | −271.02 | no |
| −1.0 | 14.288 | 0.21 | 0.480 | 0.26 | 6.700 | 41.56 | −2.05 | −118.61 | −274.24 | yes |
| 0.0 | 14.433 | 0.00 | 0.000 | 0.25 | 6.624 | 41.09 | −3.19 | −120.75 | −277.41 | yes |
| 1.0 | 14.577 | 0.20 | −0.445 | 0.25 | 6.551 | 40.64 | −4.32 | −122.88 | −280.57 | yes |
| 2.0 | 14.721 | 0.79 | −0.854 | 0.24 | 6.482 | 40.21 | −5.42 | −124.96 | −283.65 | yes |
| 3.5 | 14.938 | 2.32 | −1.402 | 0.22 | 6.387 | 39.62 | −7.03 | −128.03 | −288.21 | yes |
| 5.0 | 15.154 | 4.53 | −1.842 | 0.21 | 6.310 | 39.15 | −8.53 | −130.93 | −292.53 | yes |
| 7.0 | 15.443 | 8.18 | −2.174 | 0.20 | 6.259 | 38.82 | −9.97 | −133.77 | −296.78 | yes |
| 9.5 | 15.804 | 13.39 | −2.398 | 0.13 | 6.215 | 38.56 | −11.48 | −136.80 | −301.33 | yes |

Modes that are imaginary or under 0.1 THz are left out of the sums, and take their entropy with them. So the fit uses the longest run of volumes round the static one in which a real lowest mode keeps a third of its frequency, the share that is left out changes by under 0.05%, the cell relaxed, and the results lie on smooth curves.

The static energy is fitted by a third-order Birch–Murnaghan curve, which gives the calculated pressures within 0.09 GPa, and the phonons' free energy by a parabola, which misses it at 300 K by at most 0.135 meV per atom. Their sum F is least at the equilibrium volume. There B = V·∂²F/∂V², α = (∂s/∂V)/B with s the entropy, and Cp = Cv + T·V·B·α².

| T (K) | Volume (Å³/atom) | B (GPa) | α volume (10⁻⁶/K) | The same to first order | Cp (J/(K mol of atoms)) |
| --- | --- | --- | --- | --- | --- |
| 0 | 14.5858 | 50.5 | 0.0 | 0.0 | 0.000 |
| 50 | 14.5927 | 50.1 | 25.2 | 24.6 | 5.659 |
| 75 | 14.6044 | 49.6 | 40.0 | 40.0 | 9.834 |
| 100 | 14.6211 | 49.0 | 50.3 | 50.7 | 13.166 |
| 125 | 14.6408 | 48.4 | 57.5 | 58.3 | 15.735 |
| 150 | 14.6631 | 47.7 | 62.8 | 63.7 | 17.700 |
| 200 | 14.7120 | 46.5 | 69.5 | 70.6 | 20.378 |
| 250 | 14.7647 | 45.3 | 73.4 | 74.5 | 22.026 |
| 300 | 14.8200 | 44.1 | 75.7 | 77.0 | 23.100 |
| 350 | 14.8768 | 43.0 | 77.1 | 78.6 | 23.840 |
| 400 | 14.9344 | 42.0 | 77.9 | 79.7 | 24.375 |
| 450 | 14.9927 | 41.1 | 78.2 | 80.4 | 24.777 |
| 500 | 15.0515 | 40.2 | 78.1 | 81.0 | 25.088 |
| 600 | 15.1689 | 38.7 | 77.2 | 81.7 | 25.530 |
| 700 | 15.2852 | 37.5 | 75.3 | 82.2 | 25.813 |
| 800 | 15.3989 | 36.6 | 72.5 | none | 25.989 |
| 900 | 15.5084 | 36.1 | 69.1 | none | 26.087 |
| 1000 | 15.6126 | 35.9 | 65.1 | none | 26.126 |

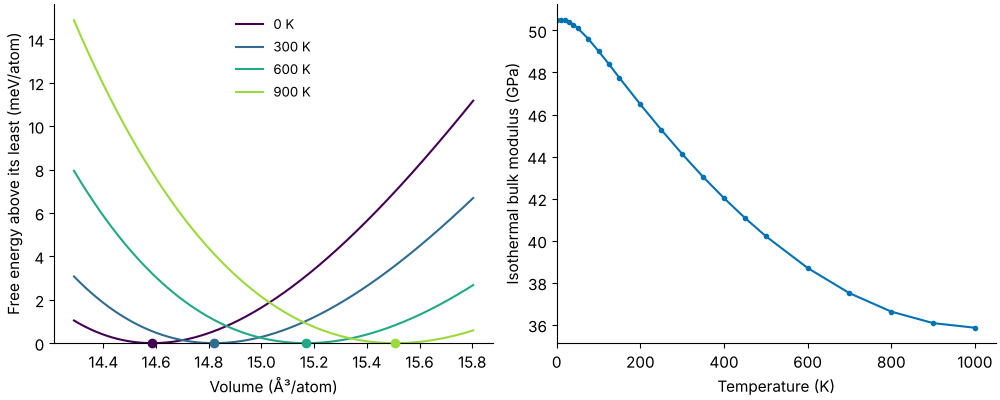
The fitted quasi-harmonic free energy of S103 against volume, each curve measured from its own lowest value, with a dot on each minimum that lies inside the range (left). The bulk modulus is the curvature at the minimum (right).

#### Error bars

The first-order calculation was repeated with a supercell of 1200 atoms, a mesh of 6×4×4 and strains of ±1.0%. Its lowest mode is 0.27 THz. At 300 K the two runs give the following.

| Run | α along a (10⁻⁶/K) | along b | along c | α volume | γ = αBV/Cv | Static B (GPa) | Cp (J/(K mol of atoms)) | Entropy (J/(K mol of atoms)) |
| --- | --- | --- | --- | --- | --- | --- | --- | --- |
| Main | 26.40 | 23.74 | 23.78 | 76.98 | 1.39 | 46.24 | 23.03 | 28.86 |
| Repeated | 26.49 | 23.74 | 23.68 | 76.71 | 1.38 | 46.25 | 23.02 | 28.87 |

The fit over volume was repeated without an outer volume.

| Fit | B (GPa) | α volume (10⁻⁶/K) |
| --- | --- | --- |
| All volumes | 44.12 | 75.72 |
| Without the smallest | 45.76 | 74.31 |
| Without the largest | 43.04 | 77.70 |

The potential was tested against r²SCAN+rVV10 in a cell of 60 atoms of S103, at rest and with every atom moved at random by about 0.06 Å along each axis, one way and then the opposite way. The part of the forces that changes sign is harmonic, and the part that keeps its sign is anharmonic.

| Part | DFT's rms force (eV/Å) | The potential's over DFT's, by least squares | Rms miss |
| --- | --- | --- | --- |
| Harmonic | 0.5546 | 0.99 | 4% |
| Anharmonic | 0.1617 | 1.00 | 3% |

Scaling each set of constants to match DFT gives a further row. The expansion goes as the cubic constants over the square of the harmonic ones, γ as their plain ratio, B as the harmonic ones, and the entropy as −1.5R times their logarithm.

| Value | Source | Arithmetic | Change |
| --- | --- | --- | --- |
| Volume expansion, first order (10⁻⁶/K) | supercell, mesh and strain | 76.71 − 76.98 | −0.27 |
| Volume expansion, first order (10⁻⁶/K) | the two theories | 75.72 − 76.98 | −1.26 |
| Volume expansion, first order (10⁻⁶/K) | the potential against DFT | 76.98 × (0.99²/1.00 − 1) | −1.53 |
| Volume expansion, quasi-harmonic over volume (10⁻⁶/K) | the two theories | 76.98 − 75.72 | 1.26 |
| Volume expansion, quasi-harmonic over volume (10⁻⁶/K) | the fit's range | 77.70 − 75.72 | 1.98 |
| Volume expansion, quasi-harmonic over volume (10⁻⁶/K) | the potential against DFT | 75.72 × (0.99²/1.00 − 1) | −1.51 |
| Grüneisen parameter, αBV/Cv | supercell, mesh and strain | 1.38 − 1.39 | −0.01 |
| Grüneisen parameter, αBV/Cv | the two theories | −1.26 × 0.0180, which is BV/Cv in 10⁶ K | −0.02 |
| Grüneisen parameter, αBV/Cv | the potential against DFT | 1.39 × (0.99/1.00 − 1) | −0.01 |
| Cp (J/(K mol of atoms)) | supercell, mesh and strain | 23.02 − 23.03 | −0.01 |
| Cp (J/(K mol of atoms)) | the expansion's bar | 2 × 2.00/76.98 × 0.72, which is Cp − Cv | 0.04 |
| Vibrational entropy (J/(K mol of atoms)) | supercell, mesh and strain | 28.87 − 28.86 | 0.01 |
| Vibrational entropy (J/(K mol of atoms)) | the potential against DFT | 1.5R × ln 0.99 | −0.13 |
| Static bulk modulus (GPa) | supercell, mesh and strain | 46.25 − 46.24 | 0.01 |
| Static bulk modulus (GPa) | the potential against DFT | 46.24 × (1/0.99 − 1) | 0.47 |
| Bulk modulus, quasi-harmonic over volume (GPa) | the fit's range | 45.76 − 44.12 | 1.64 |
| Bulk modulus, quasi-harmonic over volume (GPa) | the potential against DFT | 44.12 × (1/0.99 − 1) | 0.45 |

A value's bar is the root of the sum of the squares of its changes, and at least one in the last place that is printed.

### The polymorph's values

| At 300 K | Value | Error bar | The bar covers |
| --- | --- | --- | --- |
| Volume expansion, first order (10⁻⁶/K) | 77.0 | ±2.0 | supercell, mesh and strain; the two theories; the potential against DFT |
| Volume expansion, quasi-harmonic over volume (10⁻⁶/K) | 75.7 | ±2.8 | the two theories; the fit's range; the potential against DFT |
| Grüneisen parameter, αBV/Cv | 1.39 | ±0.02 | supercell, mesh and strain; the two theories; the potential against DFT |
| Cp (J/(K mol of atoms)) | 23.03 | ±0.04 | supercell, mesh and strain; the expansion's bar |
| Vibrational entropy (J/(K mol of atoms)) | 28.86 | ±0.13 | supercell, mesh and strain; the potential against DFT |
| Static bulk modulus (GPa) | 46.2 | ±0.5 | supercell, mesh and strain; the potential against DFT |
| Bulk modulus, quasi-harmonic over volume (GPa) | 44.1 | ±1.7 | the fit's range; the potential against DFT |
| Cp (J/(g K)) | 0.677 | ±0.001 | supercell, mesh and strain; the expansion's bar |
| Debye temperature of the hot limit, from the mean square frequency (K) | 467 | not calculated | nothing |

The linear expansion of S103 at 300 K, to first order and in 10⁻⁶/K, is:

| Run | Along a | Along b | Along c | Least principal value | Middle | Greatest |
| --- | --- | --- | --- | --- | --- | --- |
| Main | 26.4 | 23.7 | 23.8 | 20.0 | 22.4 | 34.6 |
| Repeated with other settings | 26.5 | 23.7 | 23.7 | 19.8 | 22.5 | 34.4 |

As a test, six supercells were drawn from the harmonic phonons' own distribution of displacements, with zero-point motion. This is the rms force that the harmonic constants miss in them, as a share of the whole, at the first of 100, 300 and 600 K where it passes 40%. The test's supercell is smaller than the phonons', and has harmonic constants of its own. A large share need not shift an element's mean frequency much.

| T (K) | All atoms of S103 | F | Mg | K | Zn | Sn |
| --- | --- | --- | --- | --- | --- | --- |
| 300 | 35% | 34% | 34% | 38% | 41% | 34% |
| 600 | 48% | 47% | 40% | 59% | 49% | 40% |

No bar covers anharmonicity beyond the quasi-harmonic level or the functional's error. The test against DFT enters only as overall ratios of the forces in a fixed cell, and strains nothing, so the potential's error can be far over these bars, most of all in the bulk modulus. In S103 48% of the rms force at 600 K isn't harmonic, so its values at that temperature and above are rough. For Zn in S103 41% of the rms force isn't harmonic at 300 K, so that element's motion is rough from there. No separate long-range electric term is added to the phonons, so the splitting of longitudinal from transverse optical modes is missing at Γ and rough near it. Values above room temperature assume that the phase survives.

The route over volume fits a parabola to the phonons' free energy and entropy. On the same volumes, other polynomials give:

| T (K) | Fit | Volume expansion (10⁻⁶/K) | Bulk modulus (GPa) |
| --- | --- | --- | --- |
| 300 | Parabola, as above | 75.7 | 44.1 |
| 300 | Cubic | 82.1 | 41.8 |
| 300 | Quartic | 79.8 | 43.7 |

So these quasi-harmonic values hang on the fit's order, which no bar covers. The higher orders also follow the noise more, so they don't replace the parabola's.

Further known sources of error: the form of the fit or interpolation.

## Thermal conductivity of the lattice of polymorph S103

The phonons here are calculated in the learned interatomic potential that was used for the structure search.

Phonons carry heat in two ways. Each mode travels as a particle until it is scattered, which gives κ = Σ c·v·v·τ/V from its heat capacity c, group velocity v and lifetime τ. Where branches lie closer together than their widths, heat also passes between them like a wave. That second part, the coherence, comes from the terms of the Green–Kubo formula that join two different branches at one wave vector, each weighted by a Lorentzian of their difference in frequency with the sum of their widths. It is negligible in simple crystals, but its share grows with temperature, and it can dominate in large or soft cells. Both need the modes' widths, and so the cubic part of the energy.

### Polymorph S103

The structure (60 atoms in the primitive cell) is at rest in the potential, and its harmonic constants come from a supercell of 2820 atoms.

#### How anharmonic it is

Six supercells were drawn at each temperature from the harmonic phonons' own distribution of displacements, with zero-point motion and without modes under 0.3 THz. The measure is the rms of the force that the harmonic constants miss, over the rms of the whole force. The test's supercell is smaller than the phonons', and has harmonic constants of its own. Perturbation theory is taken here to be rough where that passes 0.4.

| T (K) | All atoms | F | Mg | K | Zn | Sn |
| --- | --- | --- | --- | --- | --- | --- |
| 100 | 0.227 | 0.217 | 0.215 | 0.249 | 0.283 | 0.229 |
| 300 | 0.354 | 0.344 | 0.342 | 0.383 | 0.409 | 0.343 |
| 600 | 0.481 | 0.475 | 0.400 | 0.594 | 0.490 | 0.398 |

#### Third-order force constants

Each atom of the primitive cell was moved by ±0.03 Å along each axis, together with each atom within 5.49 Å of it, in a supercell of 180 atoms. That took 106,920 supercells. From the force F on a third atom, Φ = −[F(+,+) − F(+,−) − F(−,+) + F(−,−)]/(4h²), where h is the step. The constants were kept for the 71,238 ordered sets of three atoms, the first in the primitive cell, that all lie within that range of one another. They should not depend on the order of the three, and averaging over the orders changed them by 1.01%. They should also sum to zero over any one atom, since moving the whole crystal costs nothing. The cut-off breaks that rule slightly, and restoring it changed them by 1.06%.

#### Widths

A mode decays into two others, or merges with one, at a rate given by the golden rule, and its width is that rate over 2π. The sum runs over a mesh of 60 wave vectors, of which 31 are distinct, with tetrahedra for the conservation of energy. Natural isotopes add a width that doesn't depend on temperature. Widths here are full widths in THz, and a lifetime is τ = 1/(2π × width). These are the optical modes at Γ. The rule fails for a mode that is wider than its frequency, and overstates the isotopes' width in a flat branch. No separate long-range electric term is added to the phonons, so the splitting of longitudinal from transverse optical modes is missing at Γ and rough near it.

| Mode | THz | Width at 100 K | 300 K | 600 K | From isotopes | Lifetime at 300 K (ps) |
| --- | --- | --- | --- | --- | --- | --- |
| 4 | 1.29 | 0.0245 | 0.0944 | 0.1948 | 0.0002 | 1.68 |
| 5 | 1.56 | 0.0542 | 0.2089 | 0.4313 | 0.0002 | 0.761 |
| 6 | 1.61 | 0.0364 | 0.1446 | 0.2989 | 0.0002 | 1.10 |
| 7 | 1.75 | 0.0420 | 0.1638 | 0.3386 | 0.0008 | 0.967 |
| 8 | 1.88 | 0.0218 | 0.0914 | 0.1920 | 0.0004 | 1.73 |
| 9 | 1.95 | 0.0296 | 0.1153 | 0.2379 | 0.0006 | 1.37 |
| 10 | 1.98 | 0.0298 | 0.1187 | 0.2458 | 0.0005 | 1.34 |
| 11 | 2.06 | 0.0270 | 0.1077 | 0.2233 | 0.0004 | 1.47 |
| 12 | 2.13 | 0.0213 | 0.0858 | 0.1784 | 0.0006 | 1.84 |
| 13 | 2.19 | 0.0296 | 0.1189 | 0.2471 | 0.0002 | 1.34 |
| 14 | 2.30 | 0.0343 | 0.1349 | 0.2790 | 0.0005 | 1.18 |
| 15 | 2.35 | 0.0191 | 0.0802 | 0.1673 | 0.0003 | 1.98 |
| 16 | 2.41 | 0.0265 | 0.1109 | 0.2322 | 0.0004 | 1.43 |
| 17 | 2.51 | 0.0405 | 0.1592 | 0.3294 | 0.0004 | 0.997 |
| 18 | 2.57 | 0.0293 | 0.1194 | 0.2484 | 0.0006 | 1.33 |
| 19 | 2.66 | 0.0330 | 0.1347 | 0.2806 | 0.0005 | 1.18 |
| 20 | 2.73 | 0.0364 | 0.1428 | 0.2952 | 0.0005 | 1.11 |
| 21 | 2.79 | 0.0344 | 0.1358 | 0.2811 | 0.0003 | 1.17 |
| 22 | 2.83 | 0.0408 | 0.1642 | 0.3408 | 0.0004 | 0.967 |
| 23 | 2.89 | 0.0363 | 0.1473 | 0.3066 | 0.0004 | 1.08 |
| 24 | 2.93 | 0.0378 | 0.1519 | 0.3153 | 0.0007 | 1.04 |
| 25 | 2.94 | 0.0362 | 0.1500 | 0.3128 | 0.0008 | 1.06 |
| 26 | 2.98 | 0.0359 | 0.1450 | 0.3010 | 0.0005 | 1.09 |
| 27 | 3.02 | 0.0436 | 0.1754 | 0.3637 | 0.0002 | 0.906 |
| 28 | 3.06 | 0.0409 | 0.1578 | 0.3258 | 0.0002 | 1.01 |
| 29 | 3.13 | 0.0338 | 0.1388 | 0.2892 | 0.0012 | 1.14 |
| 30 | 3.19 | 0.0365 | 0.1499 | 0.3136 | 0.0011 | 1.05 |
| 31 | 3.23 | 0.0480 | 0.1793 | 0.3708 | 0.0003 | 0.886 |
| 32 | 3.24 | 0.0364 | 0.1489 | 0.3102 | 0.0024 | 1.05 |
| 33 | 3.26 | 0.0425 | 0.1610 | 0.3323 | 0.0005 | 0.986 |
| 34 | 3.32 | 0.0338 | 0.1361 | 0.2832 | 0.0007 | 1.16 |
| 35 | 3.34 | 0.0467 | 0.1759 | 0.3630 | 0.0011 | 0.899 |
| 36 | 3.40 | 0.0426 | 0.1594 | 0.3284 | 0.0012 | 0.991 |
| 37 | 3.44 | 0.0384 | 0.1502 | 0.3113 | 0.0009 | 1.05 |
| 38 | 3.47 | 0.0340 | 0.1339 | 0.2776 | 0.0014 | 1.18 |
| 39 | 3.57 | 0.0399 | 0.1559 | 0.3235 | 0.0006 | 1.02 |
| 40 | 3.61 | 0.0536 | 0.1996 | 0.4112 | 0.0005 | 0.795 |
| 41 | 3.62 | 0.0795 | 0.2842 | 0.5836 | 0.0010 | 0.558 |
| 42 | 3.64 | 0.0515 | 0.1977 | 0.4093 | 0.0008 | 0.802 |
| 43 | 3.67 | 0.0542 | 0.2018 | 0.4167 | 0.0021 | 0.781 |
| 44 | 3.71 | 0.0430 | 0.1666 | 0.3451 | 0.0010 | 0.950 |
| 45 | 3.76 | 0.0383 | 0.1467 | 0.3042 | 0.0025 | 1.07 |
| 46 | 3.78 | 0.0365 | 0.1406 | 0.2909 | 0.0017 | 1.12 |
| 47 | 3.83 | 0.0473 | 0.1782 | 0.3678 | 0.0010 | 0.889 |
| 48 | 3.88 | 0.0840 | 0.2863 | 0.5836 | 0.0008 | 0.554 |
| 49 | 3.90 | 0.0424 | 0.1636 | 0.3392 | 0.0009 | 0.968 |
| 50 | 3.94 | 0.0401 | 0.1519 | 0.3137 | 0.0010 | 1.04 |
| 51 | 3.99 | 0.0462 | 0.1758 | 0.3647 | 0.0011 | 0.899 |
| 52 | 4.03 | 0.0448 | 0.1688 | 0.3485 | 0.0017 | 0.934 |
| 53 | 4.08 | 0.0493 | 0.1815 | 0.3746 | 0.0007 | 0.873 |
| 54 | 4.09 | 0.0582 | 0.2091 | 0.4291 | 0.0013 | 0.757 |
| 55 | 4.12 | 0.0425 | 0.1617 | 0.3344 | 0.0007 | 0.980 |
| 56 | 4.16 | 0.0465 | 0.1734 | 0.3581 | 0.0008 | 0.914 |
| 57 | 4.20 | 0.0665 | 0.2341 | 0.4796 | 0.0003 | 0.679 |
| 58 | 4.22 | 0.0475 | 0.1776 | 0.3674 | 0.0011 | 0.891 |
| 59 | 4.28 | 0.0571 | 0.2081 | 0.4283 | 0.0011 | 0.761 |
| 60 | 4.31 | 0.0494 | 0.1806 | 0.3716 | 0.0016 | 0.874 |
| 61 | 4.35 | 0.0555 | 0.2083 | 0.4307 | 0.0006 | 0.762 |
| 62 | 4.43 | 0.0535 | 0.1917 | 0.3936 | 0.0007 | 0.827 |
| 63 | 4.48 | 0.0560 | 0.1986 | 0.4076 | 0.0010 | 0.798 |
| 64 | 4.52 | 0.0532 | 0.1963 | 0.4055 | 0.0014 | 0.805 |
| 65 | 4.54 | 0.0559 | 0.2019 | 0.4152 | 0.0002 | 0.788 |
| 66 | 4.61 | 0.0573 | 0.2038 | 0.4187 | 0.0009 | 0.778 |
| 67 | 4.66 | 0.0659 | 0.2320 | 0.4760 | 0.0008 | 0.684 |
| 68 | 4.69 | 0.0624 | 0.2135 | 0.4364 | 0.0011 | 0.742 |
| 69 | 4.72 | 0.0555 | 0.1947 | 0.3996 | 0.0005 | 0.815 |
| 70 | 4.76 | 0.0743 | 0.2583 | 0.5290 | 0.0005 | 0.615 |
| 71 | 4.85 | 0.0649 | 0.2173 | 0.4429 | 0.0008 | 0.730 |
| 72 | 4.86 | 0.0837 | 0.2777 | 0.5652 | 0.0012 | 0.571 |
| 73 | 4.90 | 0.0834 | 0.2829 | 0.5785 | 0.0018 | 0.559 |
| 74 | 4.97 | 0.0735 | 0.2506 | 0.5123 | 0.0012 | 0.632 |
| 75 | 5.01 | 0.0646 | 0.2154 | 0.4393 | 0.0015 | 0.734 |
| 76 | 5.02 | 0.0727 | 0.2506 | 0.5134 | 0.0004 | 0.634 |
| 77 | 5.04 | 0.0766 | 0.2591 | 0.5298 | 0.0007 | 0.613 |
| 78 | 5.09 | 0.0871 | 0.2903 | 0.5916 | 0.0020 | 0.545 |
| 79 | 5.16 | 0.0740 | 0.2470 | 0.5040 | 0.0020 | 0.639 |
| 80 | 5.19 | 0.0726 | 0.2408 | 0.4910 | 0.0017 | 0.656 |
| 81 | 5.24 | 0.0752 | 0.2500 | 0.5100 | 0.0020 | 0.632 |
| 82 | 5.32 | 0.0753 | 0.2447 | 0.4975 | 0.0004 | 0.649 |
| 83 | 5.39 | 0.0839 | 0.2770 | 0.5641 | 0.0017 | 0.571 |
| 84 | 5.43 | 0.0826 | 0.2692 | 0.5475 | 0.0014 | 0.588 |
| 85 | 5.47 | 0.0888 | 0.2875 | 0.5841 | 0.0020 | 0.550 |
| 86 | 5.49 | 0.0843 | 0.2689 | 0.5460 | 0.0011 | 0.590 |
| 87 | 5.59 | 0.0950 | 0.3059 | 0.6222 | 0.0004 | 0.520 |
| 88 | 5.61 | 0.0914 | 0.2910 | 0.5910 | 0.0014 | 0.544 |
| 89 | 5.66 | 0.0952 | 0.3010 | 0.6102 | 0.0013 | 0.527 |
| 90 | 5.74 | 0.0908 | 0.3032 | 0.6202 | 0.0010 | 0.523 |
| 91 | 5.75 | 0.0991 | 0.3110 | 0.6303 | 0.0002 | 0.512 |
| 92 | 5.85 | 0.0851 | 0.2639 | 0.5338 | 0.0008 | 0.601 |
| 93 | 5.88 | 0.0921 | 0.2865 | 0.5799 | 0.0014 | 0.553 |
| 94 | 5.92 | 0.1033 | 0.3156 | 0.6369 | 0.0015 | 0.502 |
| 95 | 5.96 | 0.1440 | 0.4286 | 0.8614 | 0.0013 | 0.370 |
| 96 | 6.02 | 0.0946 | 0.2937 | 0.5945 | 0.0013 | 0.540 |
| 97 | 6.06 | 0.0960 | 0.3003 | 0.6083 | 0.0019 | 0.527 |
| 98 | 6.14 | 0.1214 | 0.3633 | 0.7314 | 0.0007 | 0.437 |
| 99 | 6.19 | 0.1033 | 0.3190 | 0.6454 | 0.0020 | 0.496 |
| 100 | 6.26 | 0.0978 | 0.2955 | 0.5960 | 0.0009 | 0.537 |
| 101 | 6.30 | 0.1042 | 0.3228 | 0.6535 | 0.0008 | 0.492 |
| 102 | 6.34 | 0.1069 | 0.3208 | 0.6461 | 0.0013 | 0.494 |
| 103 | 6.38 | 0.1275 | 0.3918 | 0.7927 | 0.0004 | 0.406 |
| 104 | 6.40 | 0.1802 | 0.5373 | 1.0816 | 0.0024 | 0.295 |
| 105 | 6.51 | 0.1243 | 0.3696 | 0.7440 | 0.0003 | 0.430 |
| 106 | 6.52 | 0.1223 | 0.3726 | 0.7524 | 0.0008 | 0.426 |
| 107 | 6.59 | 0.1289 | 0.3880 | 0.7822 | 0.0018 | 0.408 |
| 108 | 6.70 | 0.1181 | 0.3502 | 0.7052 | 0.0008 | 0.453 |
| 109 | 6.72 | 0.1288 | 0.3748 | 0.7522 | 0.0005 | 0.424 |
| 110 | 6.81 | 0.1265 | 0.3854 | 0.7799 | 0.0008 | 0.412 |
| 111 | 6.90 | 0.1317 | 0.4127 | 0.8383 | 0.0008 | 0.385 |
| 112 | 6.91 | 0.1434 | 0.4171 | 0.8377 | 0.0021 | 0.380 |
| 113 | 7.01 | 0.1460 | 0.4243 | 0.8518 | 0.0004 | 0.375 |
| 114 | 7.06 | 0.1304 | 0.3722 | 0.7454 | 0.0007 | 0.427 |
| 115 | 7.17 | 0.1224 | 0.3594 | 0.7235 | 0.0010 | 0.442 |
| 116 | 7.25 | 0.1499 | 0.4485 | 0.9048 | 0.0003 | 0.355 |
| 117 | 7.37 | 0.1192 | 0.3494 | 0.7026 | 0.0006 | 0.455 |
| 118 | 7.39 | 0.1388 | 0.3991 | 0.8004 | 0.0006 | 0.398 |
| 119 | 7.50 | 0.1440 | 0.4136 | 0.8298 | 0.0012 | 0.384 |
| 120 | 7.61 | 0.1448 | 0.4326 | 0.8730 | 0.0006 | 0.367 |
| 121 | 7.66 | 0.1453 | 0.4054 | 0.8093 | 0.0002 | 0.392 |
| 122 | 7.67 | 0.1436 | 0.4240 | 0.8551 | 0.0004 | 0.375 |
| 123 | 7.83 | 0.1219 | 0.3595 | 0.7242 | 0.0006 | 0.442 |
| 124 | 7.96 | 0.1403 | 0.4028 | 0.8083 | 0.0015 | 0.394 |
| 125 | 8.07 | 0.1506 | 0.4218 | 0.8439 | 0.0007 | 0.377 |
| 126 | 8.16 | 0.1654 | 0.4679 | 0.9366 | 0.0012 | 0.339 |
| 127 | 8.22 | 0.1676 | 0.4820 | 0.9676 | 0.0005 | 0.330 |
| 128 | 8.38 | 0.1402 | 0.3867 | 0.7715 | 0.0013 | 0.410 |
| 129 | 8.44 | 0.1481 | 0.4011 | 0.7986 | 0.0006 | 0.396 |
| 130 | 8.47 | 0.1669 | 0.4785 | 0.9601 | 0.0016 | 0.331 |
| 131 | 8.49 | 0.2020 | 0.5917 | 1.1907 | 0.0011 | 0.268 |
| 132 | 8.57 | 0.1482 | 0.4361 | 0.8788 | 0.0001 | 0.365 |
| 133 | 8.65 | 0.1611 | 0.4597 | 0.9214 | 0.0016 | 0.345 |
| 134 | 8.78 | 0.1555 | 0.4456 | 0.8943 | 0.0036 | 0.354 |
| 135 | 8.90 | 0.1643 | 0.4686 | 0.9398 | 0.0021 | 0.338 |
| 136 | 8.95 | 0.1637 | 0.4390 | 0.8719 | 0.0018 | 0.361 |
| 137 | 9.02 | 0.1771 | 0.5169 | 1.0410 | 0.0019 | 0.307 |
| 138 | 9.16 | 0.1562 | 0.4459 | 0.8945 | 0.0001 | 0.357 |
| 139 | 9.29 | 0.1793 | 0.5285 | 1.0668 | 0.0005 | 0.301 |
| 140 | 9.39 | 0.1760 | 0.5434 | 1.1027 | 0.0000 | 0.293 |
| 141 | 9.51 | 0.1542 | 0.4133 | 0.8217 | 0.0007 | 0.384 |
| 142 | 9.63 | 0.1612 | 0.4357 | 0.8674 | 0.0014 | 0.364 |
| 143 | 9.83 | 0.1843 | 0.5184 | 1.0384 | 0.0009 | 0.307 |
| 144 | 9.93 | 0.1651 | 0.4665 | 0.9350 | 0.0020 | 0.340 |
| 145 | 10.02 | 0.1857 | 0.5243 | 1.0510 | 0.0053 | 0.301 |
| 146 | 10.22 | 0.2183 | 0.5754 | 1.1413 | 0.0006 | 0.276 |
| 147 | 10.30 | 0.1759 | 0.4702 | 0.9352 | 0.0045 | 0.335 |
| 148 | 10.37 | 0.1893 | 0.4976 | 0.9870 | 0.0148 | 0.311 |
| 149 | 10.42 | 0.1891 | 0.5022 | 0.9980 | 0.0006 | 0.316 |
| 150 | 10.43 | 0.2630 | 0.7166 | 1.4280 | 0.0004 | 0.222 |
| 151 | 10.72 | 0.1942 | 0.5101 | 1.0120 | 0.0279 | 0.296 |
| 152 | 10.78 | 0.1857 | 0.4795 | 0.9484 | 0.0020 | 0.331 |
| 153 | 10.81 | 0.2677 | 0.6994 | 1.3853 | 0.0114 | 0.224 |
| 154 | 10.95 | 0.2194 | 0.5692 | 1.1268 | 0.0031 | 0.278 |
| 155 | 11.09 | 0.2395 | 0.6195 | 1.2252 | 0.0035 | 0.255 |
| 156 | 11.21 | 0.2477 | 0.6363 | 1.2570 | 0.0027 | 0.249 |
| 157 | 11.34 | 0.2062 | 0.5624 | 1.1226 | 0.0026 | 0.282 |
| 158 | 11.45 | 0.2273 | 0.5783 | 1.1414 | 0.0046 | 0.273 |
| 159 | 11.54 | 0.2451 | 0.6025 | 1.1817 | 0.0031 | 0.263 |
| 160 | 11.73 | 0.2940 | 0.7666 | 1.5182 | 0.0044 | 0.206 |
| 161 | 11.81 | 0.3128 | 0.8206 | 1.6271 | 0.0049 | 0.193 |
| 162 | 12.03 | 0.2867 | 0.7316 | 1.4450 | 0.0206 | 0.212 |
| 163 | 12.19 | 0.2705 | 0.6566 | 1.2848 | 0.0487 | 0.226 |
| 164 | 12.34 | 0.2604 | 0.6638 | 1.3100 | 0.0069 | 0.237 |
| 165 | 12.50 | 0.3476 | 0.8600 | 1.6863 | 0.0022 | 0.185 |
| 166 | 12.57 | 0.2908 | 0.7361 | 1.4500 | 0.0094 | 0.213 |
| 167 | 12.80 | 0.3495 | 0.8667 | 1.6995 | 0.0151 | 0.180 |
| 168 | 13.06 | 0.3250 | 0.8020 | 1.5707 | 0.0101 | 0.196 |
| 169 | 13.29 | 0.2205 | 0.5147 | 0.9993 | 0.0300 | 0.292 |
| 170 | 13.55 | 0.3301 | 0.7318 | 1.4060 | 0.0104 | 0.214 |
| 171 | 13.82 | 0.2665 | 0.5820 | 1.1154 | 0.0087 | 0.269 |
| 172 | 14.13 | 0.2590 | 0.5622 | 1.0744 | 0.0060 | 0.280 |
| 173 | 14.13 | 0.3523 | 0.7607 | 1.4530 | 0.0172 | 0.205 |
| 174 | 14.45 | 0.4177 | 0.8646 | 1.6381 | 0.0252 | 0.179 |
| 175 | 14.74 | 0.3681 | 0.7474 | 1.4110 | 0.0216 | 0.207 |
| 176 | 14.85 | 0.3910 | 0.7990 | 1.5096 | 0.0119 | 0.196 |
| 177 | 14.96 | 0.4660 | 0.9354 | 1.7616 | 0.0048 | 0.169 |
| 178 | 15.24 | 0.4167 | 0.8250 | 1.5491 | 0.0061 | 0.192 |
| 179 | 15.29 | 0.4002 | 0.7879 | 1.4780 | 0.0271 | 0.195 |
| 180 | 15.55 | 0.4642 | 0.9238 | 1.7348 | 0.0010 | 0.172 |

Over the whole mesh at 300 K, with the branches numbered by frequency and the means weighted by heat capacity:

| Branch | Mean THz | Heat capacity (kJ/(m³ K)) | Mean speed (km/s) | Mean width (THz) | Particle conductivity (mW/(m K)) |
| --- | --- | --- | --- | --- | --- |
| 1 | 1.15 | 15.6 | 1.444 | 0.0696 | 66.3 |
| 2 | 1.27 | 15.6 | 1.604 | 0.0761 | 86.1 |
| 3 | 1.46 | 15.6 | 1.051 | 0.1107 | 29.7 |
| 4 | 1.56 | 15.9 | 1.015 | 0.1129 | 25.8 |
| 5 | 1.68 | 15.8 | 0.705 | 0.1188 | 6.6 |
| 6 | 1.79 | 15.8 | 0.620 | 0.1169 | 4.1 |
| 7 | 1.86 | 15.8 | 0.598 | 0.1169 | 3.7 |
| 8 | 1.94 | 15.8 | 0.539 | 0.1139 | 2.5 |
| 9 | 2.01 | 15.8 | 0.509 | 0.1241 | 2.2 |
| 10 | 2.08 | 15.8 | 0.566 | 0.1184 | 3.2 |
| 11 | 2.17 | 15.8 | 0.511 | 0.1099 | 2.5 |
| 12 | 2.23 | 15.8 | 0.530 | 0.1106 | 2.6 |
| 13 | 2.30 | 15.8 | 0.487 | 0.1139 | 2.3 |
| 14 | 2.37 | 15.8 | 0.381 | 0.1179 | 1.4 |
| 15 | 2.43 | 15.7 | 0.387 | 0.1254 | 1.2 |
| 16 | 2.49 | 15.7 | 0.326 | 0.1363 | 0.8 |
| 17 | 2.55 | 15.7 | 0.360 | 0.1306 | 1.0 |
| 18 | 2.60 | 15.7 | 0.318 | 0.1367 | 0.8 |
| 19 | 2.66 | 15.7 | 0.284 | 0.1364 | 0.7 |
| 20 | 2.72 | 15.7 | 0.333 | 0.1357 | 0.9 |
| 21 | 2.76 | 15.7 | 0.258 | 0.1450 | 0.5 |
| 22 | 2.81 | 15.7 | 0.317 | 0.1361 | 0.8 |
| 23 | 2.87 | 15.7 | 0.295 | 0.1419 | 0.6 |
| 24 | 2.92 | 15.7 | 0.245 | 0.1471 | 0.4 |
| 25 | 2.96 | 15.6 | 0.290 | 0.1391 | 0.6 |
| 26 | 3.00 | 15.6 | 0.219 | 0.1426 | 0.3 |
| 27 | 3.04 | 15.6 | 0.271 | 0.1471 | 0.5 |
| 28 | 3.08 | 15.6 | 0.306 | 0.1425 | 0.7 |
| 29 | 3.12 | 15.6 | 0.231 | 0.1388 | 0.4 |
| 30 | 3.17 | 15.6 | 0.236 | 0.1416 | 0.4 |
| 31 | 3.20 | 15.6 | 0.256 | 0.1515 | 0.4 |
| 32 | 3.25 | 15.6 | 0.252 | 0.1483 | 0.4 |
| 33 | 3.28 | 15.6 | 0.225 | 0.1513 | 0.3 |
| 34 | 3.33 | 15.6 | 0.227 | 0.1583 | 0.3 |
| 35 | 3.36 | 15.6 | 0.233 | 0.1549 | 0.4 |
| 36 | 3.41 | 15.6 | 0.268 | 0.1561 | 0.4 |
| 37 | 3.44 | 15.5 | 0.237 | 0.1597 | 0.3 |
| 38 | 3.48 | 15.5 | 0.220 | 0.1609 | 0.3 |
| 39 | 3.52 | 15.5 | 0.234 | 0.1595 | 0.3 |
| 40 | 3.55 | 15.5 | 0.211 | 0.1616 | 0.3 |
| 41 | 3.60 | 15.5 | 0.256 | 0.1633 | 0.4 |
| 42 | 3.64 | 15.5 | 0.239 | 0.1685 | 0.4 |
| 43 | 3.67 | 15.5 | 0.267 | 0.1606 | 0.5 |
| 44 | 3.71 | 15.5 | 0.264 | 0.1678 | 0.4 |
| 45 | 3.75 | 15.5 | 0.221 | 0.1625 | 0.3 |
| 46 | 3.79 | 15.5 | 0.265 | 0.1686 | 0.4 |
| 47 | 3.83 | 15.5 | 0.239 | 0.1752 | 0.3 |
| 48 | 3.86 | 15.4 | 0.243 | 0.1823 | 0.3 |
| 49 | 3.90 | 15.4 | 0.197 | 0.1831 | 0.2 |
| 50 | 3.94 | 15.4 | 0.234 | 0.1800 | 0.3 |
| 51 | 3.98 | 15.4 | 0.244 | 0.1852 | 0.3 |
| 52 | 4.01 | 15.4 | 0.270 | 0.1795 | 0.4 |
| 53 | 4.05 | 15.4 | 0.256 | 0.1846 | 0.4 |
| 54 | 4.09 | 15.4 | 0.252 | 0.1934 | 0.3 |
| 55 | 4.13 | 15.4 | 0.251 | 0.1897 | 0.3 |
| 56 | 4.18 | 15.4 | 0.278 | 0.1873 | 0.4 |
| 57 | 4.22 | 15.4 | 0.235 | 0.1955 | 0.3 |
| 58 | 4.26 | 15.3 | 0.228 | 0.2001 | 0.3 |
| 59 | 4.30 | 15.3 | 0.245 | 0.2015 | 0.3 |
| 60 | 4.35 | 15.3 | 0.270 | 0.2023 | 0.4 |
| 61 | 4.39 | 15.3 | 0.236 | 0.2089 | 0.3 |
| 62 | 4.43 | 15.3 | 0.270 | 0.2130 | 0.4 |
| 63 | 4.47 | 15.3 | 0.252 | 0.2154 | 0.3 |
| 64 | 4.51 | 15.3 | 0.267 | 0.2153 | 0.3 |
| 65 | 4.57 | 15.3 | 0.261 | 0.2322 | 0.3 |
| 66 | 4.61 | 15.2 | 0.257 | 0.2378 | 0.3 |
| 67 | 4.66 | 15.2 | 0.284 | 0.2303 | 0.3 |
| 68 | 4.70 | 15.2 | 0.241 | 0.2327 | 0.3 |
| 69 | 4.74 | 15.2 | 0.242 | 0.2256 | 0.2 |
| 70 | 4.78 | 15.2 | 0.259 | 0.2367 | 0.3 |
| 71 | 4.83 | 15.2 | 0.278 | 0.2358 | 0.3 |
| 72 | 4.87 | 15.2 | 0.261 | 0.2386 | 0.3 |
| 73 | 4.91 | 15.1 | 0.279 | 0.2494 | 0.3 |
| 74 | 4.96 | 15.1 | 0.245 | 0.2461 | 0.2 |
| 75 | 5.00 | 15.1 | 0.247 | 0.2525 | 0.2 |
| 76 | 5.05 | 15.1 | 0.244 | 0.2548 | 0.2 |
| 77 | 5.10 | 15.1 | 0.252 | 0.2604 | 0.2 |
| 78 | 5.15 | 15.1 | 0.249 | 0.2727 | 0.2 |
| 79 | 5.20 | 15.1 | 0.263 | 0.2725 | 0.2 |
| 80 | 5.25 | 15.0 | 0.256 | 0.2745 | 0.2 |
| 81 | 5.30 | 15.0 | 0.224 | 0.2663 | 0.2 |
| 82 | 5.34 | 15.0 | 0.239 | 0.2787 | 0.2 |
| 83 | 5.39 | 15.0 | 0.248 | 0.2772 | 0.2 |
| 84 | 5.44 | 15.0 | 0.206 | 0.2853 | 0.1 |
| 85 | 5.48 | 15.0 | 0.191 | 0.2884 | 0.1 |
| 86 | 5.52 | 14.9 | 0.223 | 0.2819 | 0.2 |
| 87 | 5.57 | 14.9 | 0.222 | 0.3014 | 0.2 |
| 88 | 5.62 | 14.9 | 0.262 | 0.2979 | 0.2 |
| 89 | 5.67 | 14.9 | 0.223 | 0.3051 | 0.2 |
| 90 | 5.73 | 14.9 | 0.263 | 0.3120 | 0.2 |
| 91 | 5.78 | 14.9 | 0.224 | 0.3205 | 0.2 |
| 92 | 5.82 | 14.8 | 0.220 | 0.3168 | 0.1 |
| 93 | 5.86 | 14.8 | 0.217 | 0.3188 | 0.2 |
| 94 | 5.91 | 14.8 | 0.274 | 0.3203 | 0.2 |
| 95 | 5.96 | 14.8 | 0.240 | 0.3314 | 0.2 |
| 96 | 6.01 | 14.8 | 0.260 | 0.3383 | 0.2 |
| 97 | 6.07 | 14.7 | 0.259 | 0.3391 | 0.2 |
| 98 | 6.12 | 14.7 | 0.265 | 0.3297 | 0.2 |
| 99 | 6.18 | 14.7 | 0.348 | 0.3280 | 0.3 |
| 100 | 6.25 | 14.7 | 0.306 | 0.3269 | 0.3 |
| 101 | 6.30 | 14.7 | 0.225 | 0.3410 | 0.2 |
| 102 | 6.35 | 14.6 | 0.256 | 0.3299 | 0.2 |
| 103 | 6.41 | 14.6 | 0.239 | 0.3354 | 0.2 |
| 104 | 6.46 | 14.6 | 0.308 | 0.3460 | 0.3 |
| 105 | 6.53 | 14.6 | 0.280 | 0.3575 | 0.2 |
| 106 | 6.59 | 14.5 | 0.313 | 0.3757 | 0.2 |
| 107 | 6.66 | 14.5 | 0.296 | 0.3599 | 0.2 |
| 108 | 6.73 | 14.5 | 0.324 | 0.3753 | 0.3 |
| 109 | 6.79 | 14.5 | 0.277 | 0.3805 | 0.2 |
| 110 | 6.86 | 14.4 | 0.306 | 0.3879 | 0.2 |
| 111 | 6.92 | 14.4 | 0.267 | 0.3957 | 0.2 |
| 112 | 6.98 | 14.4 | 0.320 | 0.3945 | 0.2 |
| 113 | 7.06 | 14.4 | 0.310 | 0.3934 | 0.2 |
| 114 | 7.12 | 14.3 | 0.340 | 0.3927 | 0.3 |
| 115 | 7.18 | 14.3 | 0.292 | 0.4032 | 0.2 |
| 116 | 7.25 | 14.3 | 0.315 | 0.4097 | 0.2 |
| 117 | 7.35 | 14.2 | 0.366 | 0.4122 | 0.3 |
| 118 | 7.43 | 14.2 | 0.410 | 0.4114 | 0.4 |
| 119 | 7.52 | 14.2 | 0.382 | 0.4151 | 0.3 |
| 120 | 7.61 | 14.1 | 0.374 | 0.4331 | 0.3 |
| 121 | 7.71 | 14.1 | 0.366 | 0.4214 | 0.3 |
| 122 | 7.79 | 14.0 | 0.307 | 0.4205 | 0.2 |
| 123 | 7.87 | 14.0 | 0.297 | 0.4142 | 0.2 |
| 124 | 7.95 | 14.0 | 0.300 | 0.4159 | 0.2 |
| 125 | 8.03 | 13.9 | 0.329 | 0.4225 | 0.2 |
| 126 | 8.14 | 13.9 | 0.326 | 0.4546 | 0.2 |
| 127 | 8.22 | 13.8 | 0.310 | 0.4326 | 0.2 |
| 128 | 8.29 | 13.8 | 0.274 | 0.4309 | 0.1 |
| 129 | 8.36 | 13.8 | 0.334 | 0.4618 | 0.2 |
| 130 | 8.42 | 13.7 | 0.275 | 0.4590 | 0.1 |
| 131 | 8.52 | 13.7 | 0.308 | 0.4918 | 0.2 |
| 132 | 8.64 | 13.6 | 0.409 | 0.4492 | 0.3 |
| 133 | 8.73 | 13.6 | 0.339 | 0.4437 | 0.2 |
| 134 | 8.82 | 13.5 | 0.351 | 0.4380 | 0.2 |
| 135 | 8.92 | 13.5 | 0.327 | 0.4531 | 0.2 |
| 136 | 9.00 | 13.5 | 0.438 | 0.4685 | 0.4 |
| 137 | 9.10 | 13.4 | 0.412 | 0.5088 | 0.3 |
| 138 | 9.22 | 13.3 | 0.525 | 0.4989 | 0.6 |
| 139 | 9.32 | 13.3 | 0.463 | 0.5207 | 0.4 |
| 140 | 9.45 | 13.2 | 0.351 | 0.5288 | 0.2 |
| 141 | 9.56 | 13.2 | 0.364 | 0.5091 | 0.2 |
| 142 | 9.66 | 13.1 | 0.445 | 0.5109 | 0.3 |
| 143 | 9.80 | 13.0 | 0.449 | 0.5373 | 0.3 |
| 144 | 9.96 | 13.0 | 0.452 | 0.5202 | 0.3 |
| 145 | 10.05 | 12.9 | 0.378 | 0.4736 | 0.3 |
| 146 | 10.16 | 12.9 | 0.382 | 0.5083 | 0.2 |
| 147 | 10.27 | 12.8 | 0.394 | 0.4819 | 0.3 |
| 148 | 10.38 | 12.7 | 0.335 | 0.5111 | 0.2 |
| 149 | 10.48 | 12.7 | 0.426 | 0.5359 | 0.3 |
| 150 | 10.61 | 12.6 | 0.448 | 0.5675 | 0.3 |
| 151 | 10.72 | 12.6 | 0.402 | 0.5513 | 0.3 |
| 152 | 10.83 | 12.5 | 0.313 | 0.5672 | 0.1 |
| 153 | 10.93 | 12.4 | 0.411 | 0.6288 | 0.2 |
| 154 | 11.02 | 12.4 | 0.318 | 0.6436 | 0.1 |
| 155 | 11.13 | 12.3 | 0.377 | 0.6379 | 0.2 |
| 156 | 11.25 | 12.3 | 0.451 | 0.6316 | 0.3 |
| 157 | 11.39 | 12.2 | 0.392 | 0.6414 | 0.2 |
| 158 | 11.50 | 12.1 | 0.492 | 0.6214 | 0.3 |
| 159 | 11.64 | 12.0 | 0.481 | 0.6431 | 0.3 |
| 160 | 11.81 | 11.9 | 0.477 | 0.7418 | 0.2 |
| 161 | 12.00 | 11.8 | 0.524 | 0.6823 | 0.3 |
| 162 | 12.14 | 11.8 | 0.532 | 0.7400 | 0.3 |
| 163 | 12.26 | 11.7 | 0.407 | 0.6966 | 0.2 |
| 164 | 12.41 | 11.6 | 0.459 | 0.7445 | 0.2 |
| 165 | 12.57 | 11.5 | 0.412 | 0.8079 | 0.2 |
| 166 | 12.76 | 11.4 | 0.335 | 0.8408 | 0.1 |
| 167 | 12.89 | 11.3 | 0.409 | 0.8047 | 0.1 |
| 168 | 13.13 | 11.2 | 0.674 | 0.7287 | 0.5 |
| 169 | 13.34 | 11.1 | 0.548 | 0.6858 | 0.3 |
| 170 | 13.54 | 10.9 | 0.904 | 0.6851 | 0.9 |
| 171 | 13.89 | 10.7 | 0.621 | 0.6808 | 0.4 |
| 172 | 14.15 | 10.6 | 0.584 | 0.6382 | 0.4 |
| 173 | 14.44 | 10.4 | 0.655 | 0.8130 | 0.4 |
| 174 | 14.60 | 10.3 | 0.546 | 0.8274 | 0.3 |
| 175 | 14.74 | 10.2 | 0.299 | 0.8023 | 0.1 |
| 176 | 14.89 | 10.1 | 0.555 | 0.8768 | 0.2 |
| 177 | 15.07 | 10.0 | 0.589 | 0.8940 | 0.3 |
| 178 | 15.24 | 9.9 | 0.563 | 0.8352 | 0.3 |
| 179 | 15.40 | 9.8 | 0.724 | 0.8420 | 0.5 |
| 180 | 15.76 | 9.6 | 1.054 | 0.9076 | 1.1 |

The heat capacity comes to 2.57 MJ/(m³ K), and the last column to 0.292 W/(m K). The mean mode moves at 0.36 km/s and has a width of 0.33 THz, against a mean spacing between branches of 16.28/180 = 0.090 THz. Weighted by the particle conductivity, the median speed is 2.20 km/s, the median lifetime 3.7 ps and the median mean free path 9.3 nm.

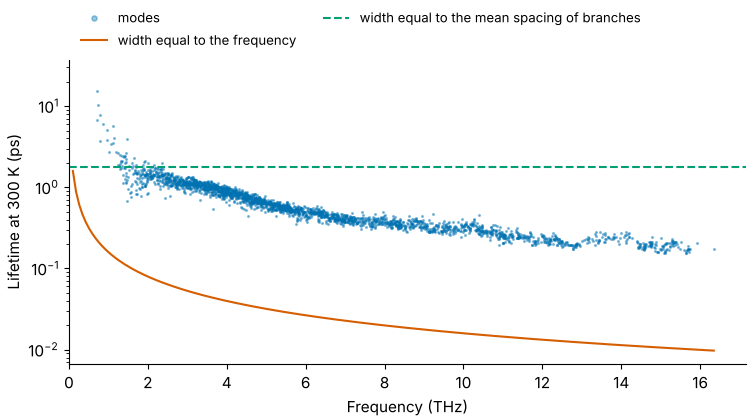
The lifetimes at 300 K of 2,500 modes of S103, picked at random from the mesh's distinct wave vectors. Modes below the dashed line overlap their neighbours, as do some above it where branches crowd. Below the solid line a mode would hardly oscillate, and none of those drawn lies there.

#### The conductivity

Conductivities are in W/(m K). x, y and z are the Cartesian axes in which the conventional cell's unit vectors are a = (1.000, 0.000, 0.000), b = (0.309, 0.951, 0.000), c = (0.175, 0.294, 0.939).

| T (K) | xx | yy | zz | yz | xz | xy | Mean as particles | Mean between branches | Mean in total | Width ÷ frequency, capped at 100%, mean by heat capacity |
| --- | --- | --- | --- | --- | --- | --- | --- | --- | --- | --- |
| 50 | 3.898 | 2.745 | 2.808 | 0.119 | −0.310 | 0.005 | 3.065 | 0.085 | 3.150 | 0.5% |
| 100 | 1.591 | 1.181 | 1.288 | 0.056 | −0.120 | −0.003 | 1.021 | 0.332 | 1.353 | 1.5% |
| 150 | 1.254 | 0.990 | 1.113 | 0.045 | −0.084 | −0.003 | 0.617 | 0.502 | 1.119 | 2.5% |
| 200 | 1.144 | 0.943 | 1.069 | 0.038 | −0.068 | 0.000 | 0.447 | 0.605 | 1.052 | 3.4% |
| 300 | 1.049 | 0.916 | 1.030 | 0.028 | −0.054 | 0.004 | 0.292 | 0.707 | 0.998 | 5.2% |
| 400 | 0.995 | 0.901 | 1.001 | 0.022 | −0.047 | 0.007 | 0.218 | 0.748 | 0.966 | 7.0% |
| 500 | 0.955 | 0.888 | 0.976 | 0.017 | −0.044 | 0.008 | 0.174 | 0.766 | 0.940 | 8.8% |
| 600 | 0.923 | 0.877 | 0.952 | 0.014 | −0.042 | 0.009 | 0.145 | 0.773 | 0.917 | 10.5% |
| 750 | 0.885 | 0.860 | 0.921 | 0.011 | −0.040 | 0.011 | 0.116 | 0.773 | 0.889 | 13.2% |
| 900 | 0.854 | 0.844 | 0.893 | 0.009 | −0.039 | 0.012 | 0.096 | 0.767 | 0.864 | 15.9% |

At 300 K the principal values are 0.907, 0.993 and 1.10, and the terms between branches give 71% of the mean. From 300 to 600 K the mean goes as T to the power −0.12, where particles with a classical heat capacity would give −1. The value at 50 K hangs on few modes, and is the least sure.

With the heat capacity C, the mean conductivity gives the diffusivity κ/C, which sets how fast a change of temperature spreads, and the effusivity √(κC), which sets how much heat a surface takes up.

| T (K) | κ (W/(m K)) | C (MJ/(m³ K)) | Diffusivity (mm²/s) | Effusivity (W √s/(m² K)) |
| --- | --- | --- | --- | --- |
| 100 | 1.35 | 1.48 | 0.915 | 1410 |
| 300 | 0.998 | 2.57 | 0.389 | 1600 |
| 600 | 0.917 | 2.79 | 0.329 | 1600 |

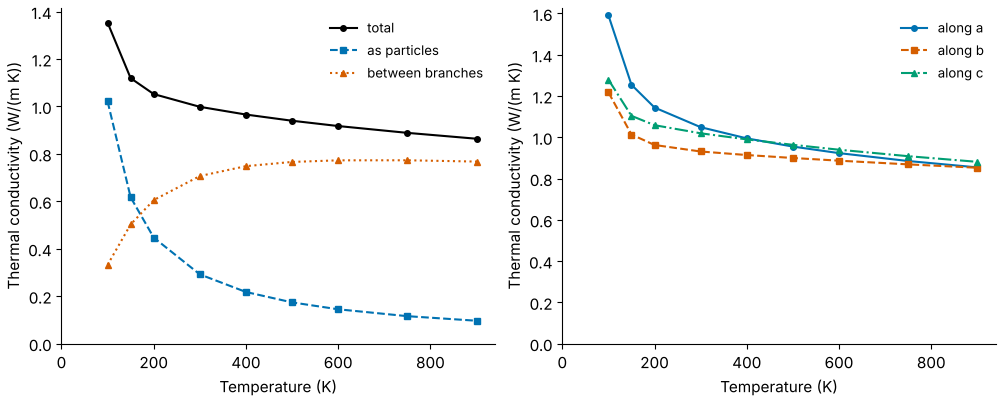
The lattice's thermal conductivity of S103, from the first run (on a mesh, with Lorentzian lines), as the mean over directions with its two parts (left), and in total along the conventional cell's axes (right).

#### Which phonons carry it

| Frequency (THz) | Particle conductivity at 300 K (mW/(m K)) |
| --- | --- |
| 0.00 to 0.82 | 67.3 |
| 0.82 to 1.63 | 142.8 |
| 1.63 to 2.45 | 29.8 |
| 2.45 to 3.27 | 10.8 |
| 3.27 to 4.09 | 7.5 |
| 4.09 to 4.90 | 5.8 |
| 4.90 to 5.72 | 3.5 |
| 5.72 to 6.54 | 3.1 |
| 6.54 to 7.36 | 2.7 |
| 7.36 to 8.17 | 2.5 |
| 8.17 to 8.99 | 2.1 |
| 8.99 to 9.81 | 2.4 |
| 9.81 to 10.63 | 1.9 |
| 10.63 to 11.44 | 1.6 |
| 11.44 to 12.26 | 1.4 |
| 12.26 to 13.08 | 0.9 |
| 13.08 to 13.90 | 1.8 |
| 13.90 to 14.71 | 1.3 |
| 14.71 to 15.53 | 1.4 |
| 15.53 to 16.35 | 1.1 |

| Mean free path up to (nm) | Share of the particle conductivity |
| --- | --- |
| 0.12 | 1.8% |
| 0.24 | 8.8% |
| 0.48 | 16.1% |
| 0.96 | 22.2% |
| 1.9 | 28.1% |
| 3.9 | 35.7% |
| 7.7 | 43.8% |
| 15 | 72.1% |
| 31 | 94.6% |

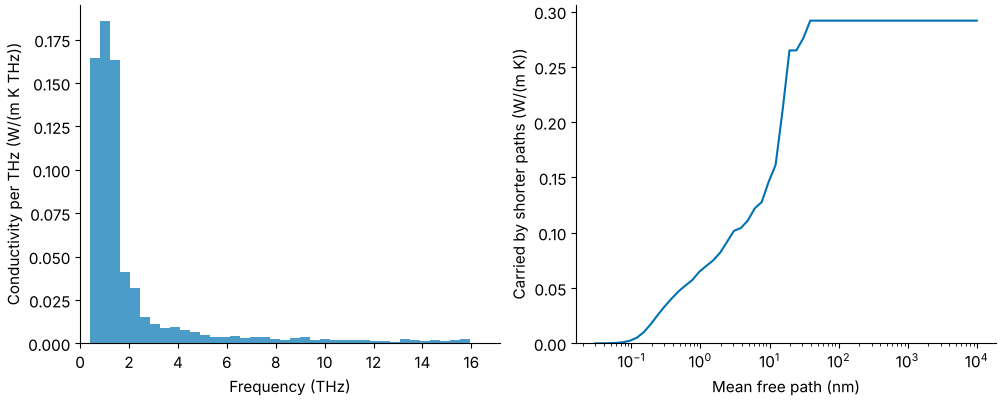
Which phonons of S103 carry the particle part of the conductivity at 300 K, by frequency (left) and accumulated over mean free path (right). Half of it comes from under 1.2 THz, and half from paths shorter than 9.3 nm.

Walls a distance L apart add a rate of about v/L to each mode. This is the mean conductivity with them, taking the terms between branches as unchanged, beside that of an isotopically pure crystal.

| T (K) | Large crystal | L = 10 nm | L = 30 nm | L = 100 nm | L = 1,000 nm | No isotopes |
| --- | --- | --- | --- | --- | --- | --- |
| 100 | 1.35 | 0.659 | 0.846 | 1.07 | 1.31 | 1.36 |
| 300 | 0.998 | 0.880 | 0.933 | 0.972 | 0.995 | 0.999 |
| 600 | 0.917 | 0.878 | 0.899 | 0.911 | 0.917 | 0.917 |

#### Convergence

At 300 K, as means over directions in W/(m K):

| Run | Wave vectors | Range of the constants (Å) | As particles | Between branches | Total |
| --- | --- | --- | --- | --- | --- |
| Main | 60 | 5.49 | 0.292 | 0.707 | 0.998 |
| Coarser mesh | 24 | 5.49 | 0.209 | 0.707 | 0.916 |
| Coarser mesh and shorter range | 24 | 4.50 | 0.198 | 0.708 | 0.906 |

The bar below also uses the test against r²SCAN+rVV10 that was made for the thermal expansion, in which the potential's harmonic forces were 0.99 times DFT's, and its anharmonic ones 1.00 times.

The runs' differences give an error bar on the mean at 300 K. Where the finer mesh gives more, what a mesh misses is taken to go as its spacing. The particle part goes as the harmonic constants to the power 3.5, over the square of the cubic ones, and the coherence roughly as the root of the harmonic ones. Scaling each set to match DFT's forces gives the last two rows.

| Source | Arithmetic | Change (W/(m K)) |
| --- | --- | --- |
| Mesh, carried on to an endless one | (0.998 − 0.916)/(∛(60/24) − 1) | 0.230 |
| Range of the constants | 0.906 − 0.916 | −0.010 |
| The potential against DFT, in the particle part | 0.292 × (1.00²/0.99^3.5 − 1) | 0.010 |
| The potential against DFT, in the coherence | 0.707 × (1/√0.99 − 1) | 0.004 |

The root of the sum of their squares is 0.230 W/(m K).

A finite mesh misses the longest sound waves, and relaxation times treat collisions that keep the crystal momentum as if they resisted the flow. Both tend to make the value too low, and leaving out four-phonon scattering and defects makes it too high.

### The polymorph's values

At 300 K the mean is 1.00 ± 0.23 W/(m K). That bar is the mean's alone, and covers the mesh and the range of the third-order constants, and the potential's difference from DFT. It doesn't cover the harmonic supercell's size, four-phonon scattering, the shift of frequencies with temperature or defects, which may matter more.

At 300 K S103 conducts 1.05, 0.931 and 1.02 W/(m K) along its conventional axes a, b and c. Half of its particle part comes from mean free paths under 9.3 nm, and grains of 30 nm would bring the mean down to 0.933 W/(m K).

In S103 48% of the rms force at 600 K isn't harmonic, so its values at that temperature and above are rough. For Zn in S103 41% of the rms force isn't harmonic at 300 K, so that element's motion is rough from there. No separate long-range electric term is added to the phonons, so the splitting of longitudinal from transverse optical modes is missing at Γ and rough near it. The values are for a perfect crystal, and assume that the phase survives at each temperature.

The mesh misses the longest sound waves, which its part of the bar doesn't cover. In other structures that left the conductivity too low as a rule, most of all when cold. The Lorentzian lines also overstate the terms between branches, by up to 2% of the mean at 300 K in a rough test with damped oscillators, and by more when hot.



## Inelastic neutron scattering of polymorph S103

The phonons here are calculated in the learned interatomic potential that was used for the structure search.

A neutron that creates a phonon loses that phonon's energy, so the scattering at each momentum transfer Q maps the spectrum. For one mode of angular frequency ω and eigenvector e, the strength is |Σ b·exp(−Q·U·Q/2)·(Q·e)/√m|²·(n + 1)·ħ/(2ω). Σ runs over the primitive cell's N atoms, b is the natural element's coherent scattering length in pymatgen's table, U the atom's mean square displacement, m its mass and n the mode's occupation. The dynamical matrix is taken at Q with the atoms' positions in its phases, so e already holds the phase factor through which the atoms interfere. S(Q, E) is the sum of the strengths in an energy bin, averaged over the directions of Q, and divided by N and by the bin's width. Modes under 0.1 THz are left out.

### Polymorph S103

The phonons are the learned potential's, from a supercell of 2820 atoms. In each of 40 shells of Q, 0.25 1/Å thick, 100 vectors were drawn at random. The table gives S(Q, E) in thousandths of fm² per meV and atom, averaged over ranges of Q in 1/Å. Empty rows are skipped. Below the optical modes the scattering comes from few of the vectors, and is the least sure. Warming fills the low modes, but its thermal factor also weakens every one-phonon line, so the warm spectrum can lie under the cold one at high energies.

| Energy (meV) | 20 K, Q 0 to 2 | 20 K, Q 2 to 4 | 20 K, Q 4 to 6 | 20 K, Q 6 to 8 | 20 K, Q 8 to 10 | 300 K, Q 2 to 10 |
| --- | --- | --- | --- | --- | --- | --- |
| 0.0 to 1.8 | 0.3 | 0.4 | 9.4 | 22.9 | 10.3 | 71.5 |
| 1.8 to 3.5 | 0.3 | 6.2 | 16.4 | 31.6 | 44.6 | 116.5 |
| 3.5 to 5.3 | 0.6 | 9.7 | 27.6 | 41.2 | 66.3 | 121.0 |
| 5.3 to 7.0 | 1.7 | 25.6 | 58.4 | 106.7 | 152.3 | 213.9 |
| 7.0 to 8.8 | 2.1 | 33.0 | 80.9 | 142.7 | 201.3 | 237.5 |
| 8.8 to 10.5 | 2.1 | 34.1 | 85.8 | 150.2 | 216.2 | 212.8 |
| 10.5 to 12.3 | 2.5 | 39.2 | 98.9 | 175.4 | 248.2 | 212.9 |
| 12.3 to 14.0 | 2.9 | 38.7 | 97.9 | 175.9 | 244.4 | 190.7 |
| 14.0 to 15.8 | 3.0 | 36.6 | 93.7 | 165.4 | 232.3 | 165.2 |
| 15.8 to 17.5 | 3.4 | 36.7 | 92.6 | 162.3 | 229.3 | 150.4 |
| 17.5 to 19.3 | 3.4 | 33.4 | 83.5 | 147.2 | 203.8 | 127.0 |
| 19.3 to 21.0 | 3.5 | 32.0 | 76.5 | 134.5 | 188.7 | 110.4 |
| 21.0 to 22.8 | 3.7 | 29.2 | 70.7 | 123.1 | 171.6 | 96.2 |
| 22.8 to 24.5 | 4.1 | 28.1 | 67.9 | 124.0 | 173.8 | 90.6 |
| 24.5 to 26.3 | 3.6 | 22.4 | 56.4 | 103.4 | 144.9 | 73.3 |
| 26.3 to 28.0 | 3.5 | 20.1 | 50.4 | 92.3 | 123.7 | 62.0 |
| 28.0 to 29.8 | 3.6 | 18.5 | 45.7 | 85.0 | 113.5 | 54.7 |
| 29.8 to 31.5 | 2.6 | 13.1 | 32.3 | 61.3 | 82.0 | 38.6 |
| 31.5 to 33.3 | 2.6 | 14.2 | 35.0 | 61.1 | 87.7 | 39.7 |
| 33.3 to 35.0 | 2.6 | 14.3 | 33.9 | 59.8 | 88.8 | 38.9 |
| 35.0 to 36.8 | 1.6 | 11.0 | 25.1 | 49.2 | 65.7 | 30.0 |
| 36.8 to 38.5 | 1.4 | 10.1 | 25.2 | 45.1 | 63.3 | 28.3 |
| 38.5 to 40.3 | 1.1 | 8.0 | 20.9 | 38.0 | 52.0 | 23.2 |
| 40.3 to 42.0 | 1.0 | 7.6 | 18.9 | 35.2 | 48.8 | 21.5 |
| 42.0 to 43.8 | 1.0 | 8.0 | 19.5 | 37.2 | 52.4 | 22.8 |
| 43.8 to 45.5 | 1.2 | 8.1 | 21.4 | 35.3 | 52.4 | 22.7 |
| 45.5 to 47.3 | 1.1 | 6.8 | 17.8 | 30.4 | 44.9 | 19.1 |
| 47.3 to 49.0 | 0.9 | 4.9 | 13.6 | 22.1 | 33.8 | 14.0 |
| 49.0 to 50.8 | 1.0 | 4.8 | 14.0 | 22.5 | 35.6 | 14.7 |
| 50.8 to 52.5 | 0.9 | 3.9 | 11.3 | 17.5 | 29.0 | 11.7 |
| 52.5 to 54.3 | 0.9 | 3.7 | 11.1 | 16.8 | 27.6 | 11.1 |
| 54.3 to 56.0 | 0.7 | 3.0 | 9.2 | 13.3 | 21.0 | 8.7 |
| 56.0 to 57.8 | 0.5 | 1.9 | 5.7 | 8.4 | 13.8 | 5.3 |
| 57.8 to 59.5 | 0.6 | 2.1 | 6.3 | 9.0 | 14.3 | 5.6 |
| 59.5 to 61.3 | 1.2 | 4.3 | 11.2 | 18.6 | 30.2 | 11.5 |
| 61.3 to 63.0 | 1.0 | 3.4 | 9.2 | 14.6 | 24.7 | 9.3 |
| 63.0 to 64.8 | 0.8 | 2.5 | 6.3 | 9.7 | 17.6 | 6.5 |
| 64.8 to 66.5 | 0.3 | 1.0 | 2.6 | 4.2 | 7.0 | 2.6 |
| 66.5 to 68.3 | 0.0 | 0.0 | 0.2 | 0.2 | 0.1 | 0.1 |

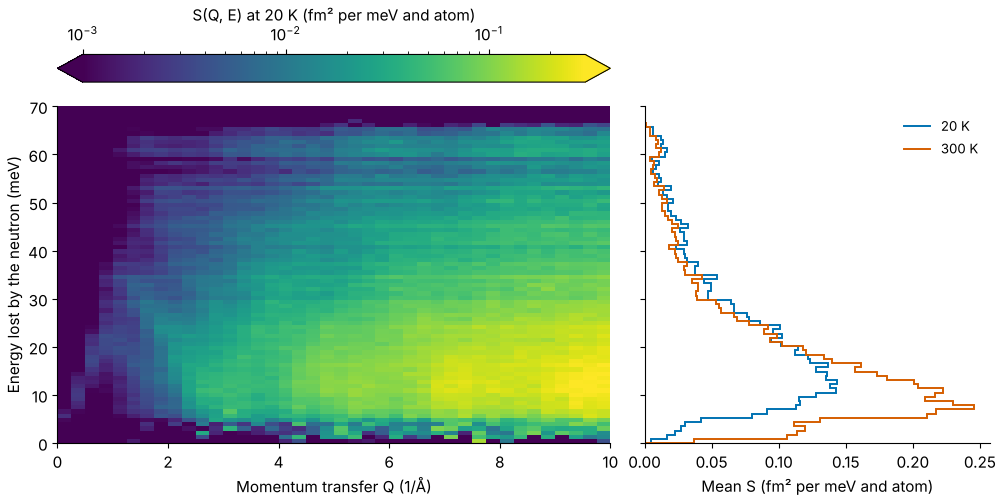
The coherent one-phonon scattering by a powder of S103 at 20 K (left, on a logarithmic scale), and its mean over Q from 2 to 10 1/Å at two temperatures (right). The speckle comes from sampling 100 vectors in each shell of Q.

These are the peaks of the mean spectrum at 20 K. A peak is a bin, 0.88 meV wide, that stands over three combined standard errors above the dip between it and any higher one. The search starts after the first bin that lies wholly above 0.1 THz, and at most the ten highest are listed.

| Energy (meV) | THz | S (fm² per meV and atom) | Standard error of S over ten batches of directions |
| --- | --- | --- | --- |
| 12.7 | 3.07 | 0.1432 | ±0.0021 |
| 16.2 | 3.92 | 0.1369 | ±0.0012 |
| 22.3 | 5.40 | 0.1028 | ±0.0015 |
| 24.1 | 5.82 | 0.1011 | ±0.0010 |
| 34.6 | 8.36 | 0.0538 | ±0.0008 |
| 41.6 | 10.06 | 0.0318 | ±0.0005 |
| 45.1 | 10.90 | 0.0325 | ±0.0004 |
| 50.3 | 12.17 | 0.0213 | ±0.0003 |
| 53.0 | 12.81 | 0.0197 | ±0.0003 |
| 60.9 | 14.72 | 0.0167 | ±0.0002 |

### Limits

As a test, six supercells were drawn from the harmonic phonons' own distribution of displacements, with zero-point motion. This is the rms force that the harmonic constants miss in them, as a share of the whole, at the first of 100, 300 and 600 K where it passes 40%. The test's supercell is smaller than the phonons', and has harmonic constants of its own. A large share need not shift an element's mean frequency much.

| T (K) | All atoms of S103 | F | Mg | K | Zn | Sn |
| --- | --- | --- | --- | --- | --- | --- |
| 300 | 35% | 34% | 34% | 38% | 41% | 34% |
| 600 | 48% | 47% | 40% | 59% | 49% | 40% |

The bars cover the sampling alone. Incoherent scattering, absorption, scattering by several phonons and the modes' widths are left out, as is which Q and E an instrument can reach. In S103 48% of the rms force at 600 K isn't harmonic, so its values at that temperature and above are rough. For Zn in S103 41% of the rms force isn't harmonic at 300 K, so that element's motion is rough from there. No separate long-range electric term is added to the phonons, so the splitting of longitudinal from transverse optical modes is missing at Γ and rough near it.

## Powder patterns and thermal motion of polymorph S103

DFT here is VASP in r²SCAN+rVV10.

The phonons here are calculated in the learned interatomic potential that was used for the structure search.

A powder pattern is how a laboratory would recognise the phase. The lines' places follow from the cell by Bragg's law, λ = 2d sin θ, and their strengths from the structure factor F = Σ f·exp(−2π² g·U·g)·exp(2πi g·r), summed over the atoms. Here g is the reciprocal vector of length 1/d, r an atom's place, U its tensor of mean square displacements, and f its scattering strength. For X-rays f starts at the atomic number and falls with sin θ/λ, and for neutrons it's a fixed length, which doesn't grow with the atomic number. Both come from standard tables for neutral, natural atoms. The wavelength is set to λ = 1.5406 Å (copper Kα₁) throughout.

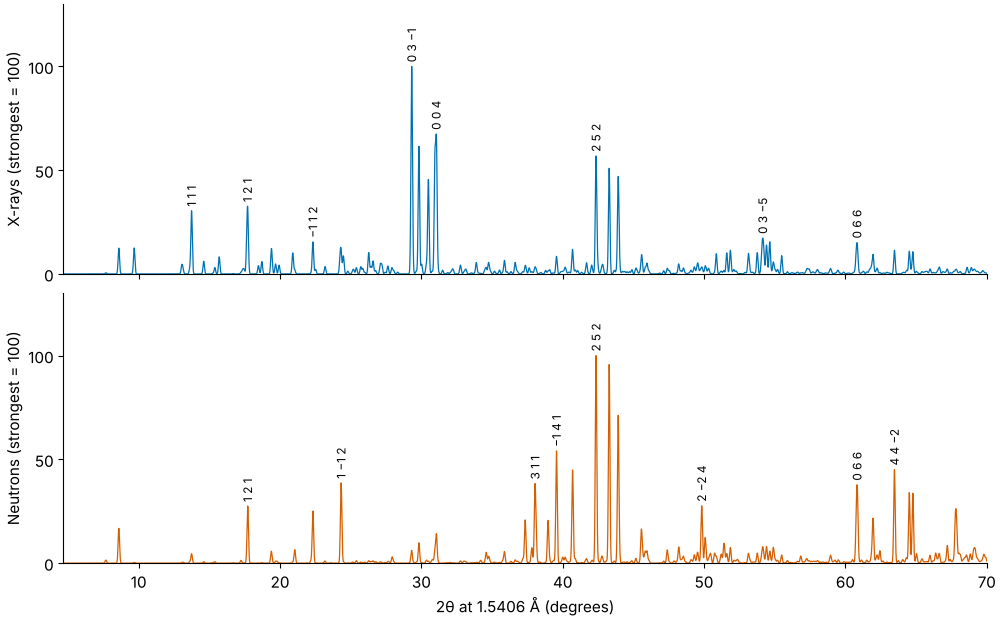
The calculated powder pattern of S103, for X-rays (top) and neutrons (bottom). Lines are given a full width of 0.12°, and some strong peaks are labelled, in the conventional cell of S103, by the reflection that adds the most at their top.

### Polymorph S103

DFT's static cell, in P1, has a = 7.066, b = 11.194 and c = 12.130 Å, with α = 70.6°, β = 80.1° and γ = 72.3°. The thermal strain comes from the learned potential's phonons in twelve strained cells. To first order it is the elastic compliance times Σ E·γ/V, where E is a mode's energy with its zero-point part, γ its Grüneisen tensor and V the volume. At 300 K that gives 0.95%, 0.84% and 0.85% along a, b and c. The cell then has a = 7.133, b = 11.288 and c = 12.234 Å, with α = 70.7°, β = 80.0° and γ = 72.4°, which is 2.7% larger in volume. The fractional coordinates are left as DFT's.

#### Thermal motion

An atom of mass m has U = Σ E·e·e*/(m·ω²), averaged over the mesh's wave vectors and summed over the branches, where E is a mode's energy with its zero-point part and e the atom's part of its eigenvector. These come from the learned potential's harmonic phonons, on a mesh of 8×6×6. A finite mesh misses a little of the longest waves' motion. At 300 K the distinct sites have the following, in Å², with B = 8π²U for the mean.

| Element and Wyckoff letter | x | y | z | Least U | Middle | Greatest | Mean U | B |
| --- | --- | --- | --- | --- | --- | --- | --- | --- |
| F a | 0.5782 | 0.1512 | 0.8809 | 0.0076 | 0.0154 | 0.0208 | 0.0146 | 1.16 |
| F a | 0.1838 | 0.3728 | 0.6357 | 0.0074 | 0.0178 | 0.0195 | 0.0149 | 1.18 |
| F a | 0.6333 | 0.3047 | 0.3845 | 0.0071 | 0.0163 | 0.0201 | 0.0145 | 1.15 |
| F a | 0.2861 | 0.5290 | 0.1304 | 0.0068 | 0.0163 | 0.0238 | 0.0157 | 1.24 |
| F a | 0.6933 | 0.3813 | 0.1325 | 0.0074 | 0.0148 | 0.0187 | 0.0136 | 1.08 |
| F a | 0.1488 | 0.2964 | 0.8914 | 0.0078 | 0.0139 | 0.0176 | 0.0131 | 1.03 |
| F a | 0.5979 | 0.2229 | 0.6325 | 0.0071 | 0.0152 | 0.0183 | 0.0135 | 1.07 |
| F a | 0.2305 | 0.4478 | 0.3776 | 0.0077 | 0.0161 | 0.0191 | 0.0143 | 1.13 |
| F a | 0.2095 | 0.7955 | 0.9919 | 0.0095 | 0.0162 | 0.0222 | 0.0160 | 1.26 |
| F a | 0.2906 | 0.1021 | 0.7616 | 0.0107 | 0.0173 | 0.0202 | 0.0161 | 1.27 |
| F a | 0.7091 | 0.0406 | 0.5024 | 0.0090 | 0.0160 | 0.0190 | 0.0147 | 1.16 |
| F a | 0.3780 | 0.2640 | 0.2520 | 0.0089 | 0.0212 | 0.0241 | 0.0181 | 1.43 |
| F a | 0.9820 | 0.7674 | 0.8544 | 0.0103 | 0.0135 | 0.0218 | 0.0152 | 1.20 |
| F a | 0.3733 | 0.9290 | 0.5474 | 0.0135 | 0.0158 | 0.0291 | 0.0194 | 1.54 |
| F a | 0.1293 | 0.9670 | 0.2224 | 0.0103 | 0.0181 | 0.0248 | 0.0177 | 1.40 |
| F a | 0.0918 | 0.2282 | 0.1450 | 0.0076 | 0.0140 | 0.0187 | 0.0134 | 1.06 |
| F a | 0.4563 | 0.0938 | 0.1014 | 0.0086 | 0.0173 | 0.0282 | 0.0180 | 1.42 |
| F a | 0.9525 | 0.0186 | 0.8578 | 0.0085 | 0.0135 | 0.0310 | 0.0177 | 1.40 |
| F a | 0.9921 | 0.0474 | 0.6341 | 0.0117 | 0.0189 | 0.0339 | 0.0215 | 1.69 |
| F a | 0.0214 | 0.1593 | 0.3807 | 0.0077 | 0.0196 | 0.0226 | 0.0166 | 1.31 |
| F a | 0.0090 | 0.4954 | 0.0023 | 0.0073 | 0.0152 | 0.0179 | 0.0135 | 1.06 |
| F a | 0.6648 | 0.7129 | 0.7518 | 0.0089 | 0.0158 | 0.0204 | 0.0150 | 1.18 |
| F a | 0.0953 | 0.6386 | 0.4996 | 0.0095 | 0.0169 | 0.0249 | 0.0171 | 1.35 |
| F a | 0.7879 | 0.8562 | 0.2991 | 0.0105 | 0.0168 | 0.0230 | 0.0167 | 1.32 |
| F a | 0.7488 | 0.4465 | 0.8823 | 0.0071 | 0.0154 | 0.0175 | 0.0133 | 1.05 |
| F a | 0.3319 | 0.6804 | 0.6476 | 0.0089 | 0.0174 | 0.0312 | 0.0192 | 1.52 |
| F a | 0.8168 | 0.6017 | 0.3680 | 0.0085 | 0.0157 | 0.0206 | 0.0149 | 1.18 |
| F a | 0.5750 | 0.9006 | 0.9562 | 0.0117 | 0.0169 | 0.0202 | 0.0163 | 1.28 |
| F a | 0.8967 | 0.6756 | 0.1254 | 0.0082 | 0.0173 | 0.0231 | 0.0162 | 1.28 |
| F a | 0.3424 | 0.5935 | 0.8901 | 0.0070 | 0.0144 | 0.0190 | 0.0135 | 1.06 |
| F a | 0.7696 | 0.5293 | 0.6240 | 0.0082 | 0.0149 | 0.0190 | 0.0141 | 1.11 |
| F a | 0.4380 | 0.7454 | 0.4186 | 0.0098 | 0.0175 | 0.0377 | 0.0217 | 1.71 |
| F a | 0.8299 | 0.1879 | 0.0162 | 0.0091 | 0.0163 | 0.0224 | 0.0159 | 1.26 |
| F a | 0.4618 | 0.4150 | 0.7565 | 0.0075 | 0.0165 | 0.0179 | 0.0140 | 1.10 |
| F a | 0.9144 | 0.3289 | 0.5116 | 0.0076 | 0.0161 | 0.0198 | 0.0145 | 1.15 |
| F a | 0.5418 | 0.5666 | 0.2584 | 0.0084 | 0.0210 | 0.0288 | 0.0194 | 1.53 |
| Mg a | 0.8119 | 0.1795 | 0.5095 | 0.0066 | 0.0079 | 0.0081 | 0.0075 | 0.59 |
| Mg a | 0.4631 | 0.4144 | 0.2554 | 0.0067 | 0.0072 | 0.0079 | 0.0073 | 0.58 |
| Mg a | 0.1152 | 0.6412 | 0.0026 | 0.0071 | 0.0079 | 0.0081 | 0.0077 | 0.61 |
| Mg a | 0.9189 | 0.3391 | 0.0120 | 0.0070 | 0.0071 | 0.0074 | 0.0072 | 0.57 |
| K a | 0.7682 | 0.1082 | 0.2656 | 0.0136 | 0.0146 | 0.0178 | 0.0153 | 1.21 |
| K a | 0.2127 | 0.0372 | 0.9976 | 0.0131 | 0.0147 | 0.0169 | 0.0149 | 1.18 |
| K a | 0.3191 | 0.1819 | 0.5152 | 0.0134 | 0.0162 | 0.0219 | 0.0172 | 1.35 |
| K a | 0.1479 | 0.7170 | 0.2532 | 0.0136 | 0.0155 | 0.0248 | 0.0180 | 1.42 |
| K a | 0.6089 | 0.6491 | 0.9933 | 0.0137 | 0.0153 | 0.0224 | 0.0171 | 1.35 |
| K a | 0.0511 | 0.5578 | 0.7597 | 0.0121 | 0.0155 | 0.0178 | 0.0151 | 1.19 |
| K a | 0.7207 | 0.7908 | 0.5203 | 0.0138 | 0.0140 | 0.0184 | 0.0154 | 1.21 |
| K a | 0.6716 | 0.9538 | 0.7349 | 0.0121 | 0.0152 | 0.0210 | 0.0161 | 1.27 |
| K a | 0.9585 | 0.4155 | 0.2573 | 0.0108 | 0.0149 | 0.0188 | 0.0148 | 1.17 |
| K a | 0.4280 | 0.3417 | 0.0038 | 0.0115 | 0.0146 | 0.0176 | 0.0146 | 1.15 |
| K a | 0.8697 | 0.2687 | 0.7531 | 0.0109 | 0.0169 | 0.0196 | 0.0158 | 1.25 |
| K a | 0.4985 | 0.4846 | 0.5102 | 0.0127 | 0.0148 | 0.0177 | 0.0151 | 1.19 |
| Zn a | 0.3734 | 0.2577 | 0.7608 | 0.0070 | 0.0072 | 0.0075 | 0.0072 | 0.57 |
| Zn a | 0.5567 | 0.5688 | 0.7585 | 0.0069 | 0.0072 | 0.0081 | 0.0074 | 0.58 |
| Zn a | 0.0047 | 0.4863 | 0.5030 | 0.0069 | 0.0071 | 0.0076 | 0.0072 | 0.57 |
| Sn a | 0.1903 | 0.8949 | 0.7860 | 0.0073 | 0.0120 | 0.0150 | 0.0115 | 0.90 |
| Sn a | 0.7376 | 0.9949 | 0.0170 | 0.0067 | 0.0094 | 0.0118 | 0.0093 | 0.73 |
| Sn a | 0.1883 | 0.8383 | 0.5109 | 0.0089 | 0.0119 | 0.0162 | 0.0123 | 0.98 |
| Sn a | 0.2823 | 0.0775 | 0.2714 | 0.0070 | 0.0083 | 0.0106 | 0.0087 | 0.68 |
| Sn a | 0.6337 | 0.7546 | 0.2416 | 0.0072 | 0.0090 | 0.0100 | 0.0087 | 0.69 |

| T (K) | Mean U of F | Mean U of Mg | Mean U of K | Mean U of Zn | Mean U of Sn |
| --- | --- | --- | --- | --- | --- |
| 0 | 0.0047 | 0.0025 | 0.0036 | 0.0017 | 0.0016 |
| 100 | 0.0069 | 0.0035 | 0.0061 | 0.0029 | 0.0036 |
| 200 | 0.0112 | 0.0053 | 0.0108 | 0.0050 | 0.0068 |
| 300 | 0.0159 | 0.0074 | 0.0158 | 0.0073 | 0.0101 |
| 400 | 0.0209 | 0.0096 | 0.0208 | 0.0096 | 0.0134 |
| 600 | 0.0309 | 0.0140 | 0.0310 | 0.0142 | 0.0200 |
| 900 | 0.0460 | 0.0208 | 0.0464 | 0.0212 | 0.0300 |

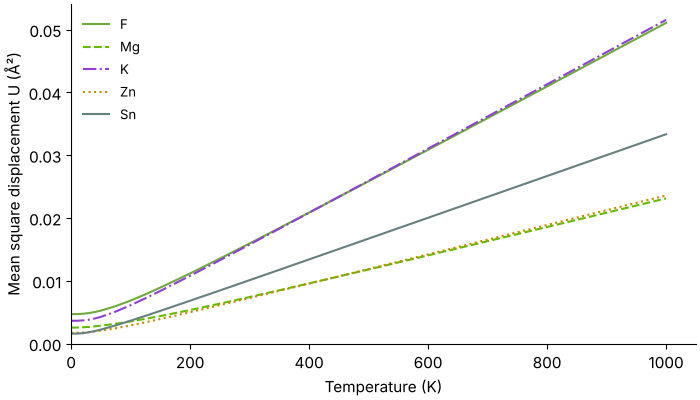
The harmonic mean square displacement along one direction in S103, averaged over directions and over each element's atoms. What remains at 0 K is zero-point motion.

#### The strongest X-ray line, worked through

For 2 −1 0, d = 2.9933 Å, so 2θ = 29.83° and sin θ/λ = 0.1670 per Å. Each element's sum is over its atoms in the calculated cell of 60, and holds their phases and thermal factors.

| Element | f (electrons) | Sum, real part | Imaginary part |
| --- | --- | --- | --- |
| F | 7.28 | 7.980 | −0.393 |
| Mg | 9.21 | −3.722 | −0.252 |
| K | 14.73 | −10.340 | 0.016 |
| Zn | 25.48 | −2.900 | −0.346 |
| Sn | 42.27 | −4.855 | −0.023 |

Adding f times each sum gives |F| = 407.9 electrons. The line's strength is |F|² times the number of equivalent reflections, 2, times the Lorentz and polarisation factor (1 + cos²2θ)/(sin²θ·cos θ) = 27.4. Neutrons have the same form without the factor 1 + cos²2θ.

#### Lines

From 2θ = 3.1° to 70°, 271 distinct reflections reach 1% of the strongest for X-rays or for neutrons. These are the 150 strongest. Reflections that overlap are listed apart.

| h k l | d (Å) | 2θ (°) | Equivalents | X-ray F (electrons) | X-ray strength (strongest = 100) | Neutron F (fm) | Neutron strength (strongest = 100) |
| --- | --- | --- | --- | --- | --- | --- | --- |
| 0 1 0 | 10.2781 | 8.60 | 2 | 51.1 | 20.2 | 23.2 | 16.9 |
| 0 1 1 | 9.1270 | 9.68 | 2 | 57.8 | 20.3 | 3.8 | 0.4 |
| 1 0 0 | 6.7782 | 13.05 | 2 | 43.4 | 6.3 | 3.6 | 0.2 |
| 0 1 −1 | 6.7366 | 13.13 | 2 | 33.0 | 3.6 | 5.6 | 0.4 |
| 1 1 0 | 6.4970 | 13.62 | 2 | 35.9 | 3.9 | 7.2 | 0.7 |
| 1 1 1 | 6.4383 | 13.74 | 2 | 128.2 | 49.4 | 19.2 | 4.5 |
| 1 0 1 | 6.0617 | 14.60 | 2 | 61.1 | 9.9 | 8.0 | 0.7 |
| 0 0 2 | 5.7530 | 15.39 | 2 | 45.9 | 5.0 | 8.6 | 0.7 |
| 1 0 −1 | 5.6412 | 15.70 | 2 | 76.4 | 13.4 | 1.9 | 0.0 |
| 1 1 −1 | 5.1055 | 17.36 | 2 | 40.4 | 3.0 | 3.0 | 0.1 |
| 1 −1 0 | 5.0785 | 17.45 | 2 | 43.1 | 3.4 | 2.7 | 0.1 |
| 1 1 2 | 5.0211 | 17.65 | 2 | 104.5 | 19.7 | 8.5 | 0.5 |
| 1 2 1 | 5.0021 | 17.72 | 2 | 155.7 | 43.3 | 60.4 | 27.4 |
| −1 1 1 | 4.7993 | 18.47 | 2 | 63.1 | 6.5 | 2.3 | 0.0 |
| 1 2 0 | 4.7379 | 18.71 | 2 | 77.9 | 9.7 | 6.3 | 0.3 |
| 1 0 2 | 4.5753 | 19.39 | 2 | 106.1 | 16.7 | 29.9 | 5.6 |
| 0 2 2 | 4.5635 | 19.44 | 2 | 57.5 | 4.9 | 6.2 | 0.2 |
| 1 −1 1 | 4.5066 | 19.68 | 2 | 73.8 | 7.8 | 11.5 | 0.8 |
| 1 2 2 | 4.4503 | 19.93 | 2 | 70.3 | 6.9 | 6.3 | 0.2 |
| 0 2 −1 | 4.2467 | 20.90 | 2 | 113.7 | 16.4 | 9.2 | 0.5 |
| 1 0 −2 | 4.2187 | 21.04 | 2 | 49.5 | 3.1 | 34.9 | 6.5 |
| −1 1 2 | 3.9789 | 22.33 | 2 | 150.5 | 25.1 | 72.6 | 25.2 |
| 1 2 −1 | 3.9456 | 22.52 | 2 | 57.6 | 3.6 | 4.4 | 0.1 |
| 1 1 −2 | 3.8308 | 23.20 | 2 | 58.3 | 3.5 | 4.5 | 0.1 |
| −1 2 1 | 3.6676 | 24.25 | 2 | 111.0 | 11.5 | 4.3 | 0.1 |
| 1 3 1 | 3.6578 | 24.31 | 2 | 57.5 | 3.1 | 47.1 | 9.0 |
| 1 −1 2 | 3.6561 | 24.33 | 2 | 111.7 | 11.6 | 86.1 | 30.1 |
| 0 2 3 | 3.6332 | 24.48 | 2 | 122.3 | 13.7 | 12.2 | 0.6 |
| 1 3 2 | 3.5300 | 25.21 | 2 | 58.1 | 2.9 | 3.2 | 0.0 |
| 2 1 0 | 3.5040 | 25.40 | 2 | 76.2 | 4.9 | 17.9 | 1.2 |
| 1 0 3 | 3.4620 | 25.71 | 2 | 82.5 | 5.6 | 11.8 | 0.5 |
| 1 3 0 | 3.4434 | 25.85 | 2 | 71.9 | 4.2 | 9.3 | 0.3 |
| 2 0 0 | 3.3891 | 26.27 | 2 | 145.7 | 16.7 | 18.5 | 1.2 |
| 2 2 1 | 3.3695 | 26.43 | 2 | 60.5 | 2.8 | 10.7 | 0.4 |
| 0 2 −2 | 3.3683 | 26.44 | 2 | 61.0 | 2.9 | 10.4 | 0.4 |
| −1 2 2 | 3.3506 | 26.58 | 2 | 114.5 | 10.1 | 18.2 | 1.1 |
| 0 1 −3 | 3.2881 | 27.10 | 2 | 99.9 | 7.4 | 13.4 | 0.6 |
| 2 1 2 | 3.2754 | 27.20 | 2 | 96.8 | 6.9 | 10.3 | 0.3 |
| 1 0 −3 | 3.2265 | 27.62 | 2 | 91.2 | 5.9 | 12.6 | 0.5 |
| −1 1 3 | 3.1940 | 27.91 | 2 | 80.2 | 4.5 | 16.9 | 0.9 |
| 0 3 −1 | 3.0458 | 29.30 | 2 | 376.6 | 88.6 | 40.2 | 4.6 |
| 0 3 3 | 3.0423 | 29.33 | 2 | 365.7 | 83.3 | 26.1 | 1.9 |
| 2 −1 0 | 2.9933 | 29.83 | 2 | 407.9 | 100.0 | 59.8 | 9.8 |
| 1 1 −3 | 2.9744 | 30.02 | 2 | 112.9 | 7.6 | 8.0 | 0.2 |
| 1 −1 3 | 2.9426 | 30.35 | 2 | 102.7 | 6.1 | 22.7 | 1.4 |
| 2 2 −1 | 2.9291 | 30.49 | 2 | 352.5 | 71.2 | 18.7 | 0.9 |
| 1 2 4 | 2.9252 | 30.54 | 2 | 71.3 | 2.9 | 3.7 | 0.0 |
| 2 2 3 | 2.8864 | 30.96 | 2 | 392.9 | 85.7 | 45.2 | 5.2 |
| 1 −2 2 | 2.8774 | 31.06 | 2 | 93.2 | 4.8 | 26.8 | 1.8 |
| 0 0 4 | 2.8765 | 31.07 | 2 | 412.1 | 93.5 | 68.3 | 11.9 |
| −1 3 1 | 2.8376 | 31.50 | 2 | 74.6 | 3.0 | 1.5 | 0.0 |
| 1 −3 0 | 2.7779 | 32.20 | 2 | 75.6 | 2.9 | 4.2 | 0.0 |
| −1 3 2 | 2.7326 | 32.75 | 2 | 91.7 | 4.1 | 17.2 | 0.7 |
| 1 0 4 | 2.7297 | 32.78 | 2 | 80.8 | 3.2 | 14.1 | 0.5 |
| 2 3 3 | 2.6995 | 33.16 | 2 | 80.0 | 3.1 | 14.9 | 0.5 |
| 1 4 0 | 2.6439 | 33.88 | 2 | 129.3 | 7.6 | 5.5 | 0.1 |
| −1 1 4 | 2.5995 | 34.47 | 2 | 79.5 | 2.8 | 13.7 | 0.4 |
| 1 3 −2 | 2.5919 | 34.58 | 2 | 88.9 | 3.4 | 21.2 | 0.9 |
| 1 2 −3 | 2.5912 | 34.59 | 2 | 55.7 | 1.4 | 45.4 | 4.3 |
| 0 1 −4 | 2.5787 | 34.76 | 2 | 131.8 | 7.5 | 36.1 | 2.7 |
| −2 2 1 | 2.5252 | 35.52 | 2 | 86.2 | 3.1 | 14.2 | 0.4 |
| 2 4 2 | 2.5011 | 35.88 | 2 | 162.0 | 10.6 | 53.3 | 5.5 |
| 1 −2 3 | 2.4509 | 36.64 | 2 | 152.7 | 9.0 | 28.9 | 1.6 |
| 1 2 5 | 2.4062 | 37.34 | 2 | 117.1 | 5.1 | 105.1 | 20.0 |
| 1 4 4 | 2.3887 | 37.62 | 2 | 114.5 | 4.8 | 16.0 | 0.5 |
| 1 1 5 | 2.3774 | 37.81 | 2 | 49.5 | 0.9 | 61.0 | 6.6 |
| 3 1 1 | 2.3639 | 38.04 | 2 | 111.1 | 4.4 | 141.8 | 35.2 |
| 3 2 1 | 2.3589 | 38.12 | 2 | 88.2 | 2.7 | 77.8 | 10.6 |
| 1 3 5 | 2.3099 | 38.96 | 2 | 79.1 | 2.1 | 110.8 | 20.6 |
| 3 2 0 | 2.3032 | 39.08 | 2 | 97.2 | 3.2 | 28.6 | 1.4 |
| −1 4 1 | 2.2763 | 39.56 | 2 | 206.1 | 13.8 | 182.4 | 54.3 |
| 1 3 −3 | 2.2153 | 40.70 | 2 | 238.5 | 17.3 | 169.5 | 44.6 |
| 3 3 0 | 2.1657 | 41.67 | 2 | 133.4 | 5.1 | 29.8 | 1.3 |
| 3 0 2 | 2.1643 | 41.70 | 2 | 110.2 | 3.5 | 22.2 | 0.7 |
| 0 5 2 | 2.1481 | 42.03 | 2 | 133.3 | 5.0 | 12.3 | 0.2 |
| 2 5 2 | 2.1323 | 42.35 | 2 | 568.1 | 90.0 | 263.0 | 100.0 |
| 1 5 0 | 2.1286 | 42.43 | 2 | 139.2 | 5.4 | 16.5 | 0.4 |
| 1 4 5 | 2.1268 | 42.47 | 2 | 101.5 | 2.9 | 24.5 | 0.9 |
| −1 2 5 | 2.1133 | 42.75 | 2 | 103.4 | 2.9 | 39.5 | 2.2 |
| 2 0 −4 | 2.1093 | 42.84 | 2 | 150.1 | 6.1 | 31.4 | 1.4 |
| −2 1 4 | 2.0886 | 43.29 | 2 | 556.4 | 82.2 | 262.5 | 95.9 |
| 1 5 4 | 2.0724 | 43.64 | 2 | 103.6 | 2.8 | 27.5 | 1.0 |
| 2 −1 4 | 2.0598 | 43.92 | 2 | 514.2 | 68.0 | 223.9 | 68.0 |
| 2 −3 1 | 2.0589 | 43.94 | 2 | 134.6 | 4.7 | 30.3 | 1.2 |
| 1 −3 3 | 2.0568 | 43.99 | 2 | 172.4 | 7.6 | 57.3 | 4.4 |
| 3 3 4 | 2.0055 | 45.18 | 2 | 125.4 | 3.8 | 41.7 | 2.2 |
| −2 2 4 | 1.9894 | 45.56 | 2 | 126.0 | 3.8 | 102.7 | 13.4 |
| 1 1 6 | 1.9885 | 45.58 | 2 | 113.7 | 3.1 | 16.9 | 0.4 |
| −2 3 3 | 1.9882 | 45.59 | 2 | 176.9 | 7.4 | 40.2 | 2.1 |
| −1 3 5 | 1.9853 | 45.66 | 2 | 71.0 | 1.2 | 49.6 | 3.1 |
| 3 −1 2 | 1.9780 | 45.84 | 2 | 126.2 | 3.7 | 61.3 | 4.7 |
| 3 4 0 | 1.9731 | 45.96 | 2 | 173.4 | 7.0 | 63.9 | 5.1 |
| 3 4 4 | 1.9167 | 47.39 | 2 | 137.3 | 4.1 | 72.9 | 6.3 |
| 1 0 6 | 1.8862 | 48.21 | 2 | 175.9 | 6.4 | 79.6 | 7.3 |
| 3 1 −3 | 1.8742 | 48.54 | 2 | 147.6 | 4.5 | 53.5 | 3.3 |
| −1 1 6 | 1.8467 | 49.31 | 2 | 147.9 | 4.3 | 58.7 | 3.8 |
| 3 2 5 | 1.8392 | 49.52 | 2 | 104.8 | 2.2 | 51.6 | 2.9 |
| 1 −5 0 | 1.8376 | 49.57 | 2 | 171.3 | 5.7 | 46.8 | 2.4 |
| 2 6 2 | 1.8289 | 49.82 | 2 | 74.3 | 1.1 | 103.6 | 11.7 |
| 2 −2 4 | 1.8281 | 49.84 | 2 | 90.0 | 1.6 | 123.0 | 16.5 |
| −3 2 2 | 1.8203 | 50.07 | 2 | 153.6 | 4.5 | 100.5 | 11.0 |
| 2 4 6 | 1.8122 | 50.31 | 2 | 144.4 | 3.9 | 35.3 | 1.3 |
| 1 0 −6 | 1.8068 | 50.47 | 2 | 21.9 | 0.1 | 58.6 | 3.7 |
| 1 6 4 | 1.7979 | 50.74 | 2 | 74.7 | 1.0 | 66.6 | 4.7 |
| 0 6 2 | 1.7937 | 50.86 | 2 | 288.3 | 15.3 | 50.2 | 2.7 |
| 3 −2 2 | 1.7771 | 51.38 | 2 | 81.5 | 1.2 | 61.3 | 3.9 |
| 1 6 0 | 1.7753 | 51.43 | 2 | 43.3 | 0.3 | 80.7 | 6.7 |
| −2 4 3 | 1.7698 | 51.60 | 2 | 294.7 | 15.5 | 55.5 | 3.2 |
| 2 −4 1 | 1.7616 | 51.86 | 2 | 319.6 | 18.0 | 84.8 | 7.4 |
| 2 5 −2 | 1.7224 | 53.13 | 2 | 295.8 | 14.6 | 67.2 | 4.4 |
| 2 5 6 | 1.7037 | 53.76 | 2 | 314.2 | 16.0 | 66.5 | 4.3 |
| 4 1 −1 | 1.6938 | 54.10 | 2 | 300.7 | 14.5 | 58.5 | 3.3 |
| 0 3 −5 | 1.6921 | 54.16 | 2 | 295.3 | 13.9 | 71.8 | 4.9 |
| 0 3 7 | 1.6903 | 54.22 | 2 | 285.7 | 13.0 | 47.4 | 2.1 |
| 4 2 −1 | 1.6860 | 54.37 | 2 | 128.5 | 2.6 | 36.2 | 1.2 |
| 4 4 2 | 1.6848 | 54.41 | 2 | 317.0 | 15.9 | 68.7 | 4.5 |
| 1 4 −4 | 1.6841 | 54.44 | 2 | 145.9 | 3.4 | 38.2 | 1.4 |
| 2 2 −5 | 1.6788 | 54.62 | 2 | 267.8 | 11.2 | 38.6 | 1.4 |
| 4 1 3 | 1.6778 | 54.66 | 2 | 314.4 | 15.5 | 67.2 | 4.2 |
| 0 5 6 | 1.6710 | 54.90 | 2 | 205.8 | 6.6 | 82.3 | 6.3 |
| 3 6 3 | 1.6674 | 55.03 | 2 | 143.5 | 3.2 | 41.6 | 1.6 |
| 2 2 7 | 1.6547 | 55.49 | 2 | 303.7 | 13.9 | 63.6 | 3.7 |
| 2 −3 4 | 1.6186 | 56.84 | 2 | 39.3 | 0.2 | 60.5 | 3.2 |
| 1 7 3 | 1.6030 | 57.44 | 2 | 146.4 | 3.0 | 26.1 | 0.6 |
| 1 −6 0 | 1.5660 | 58.93 | 2 | 148.6 | 2.9 | 50.9 | 2.2 |
| 0 6 −2 | 1.5229 | 60.77 | 2 | 329.2 | 13.3 | 154.6 | 19.1 |
| 0 6 6 | 1.5212 | 60.85 | 2 | 372.8 | 17.1 | 189.9 | 28.7 |
| 3 7 3 | 1.4989 | 61.85 | 2 | 156.7 | 2.9 | 61.6 | 2.9 |
| 4 −2 0 | 1.4966 | 61.95 | 2 | 352.2 | 14.6 | 164.8 | 21.0 |
| 1 5 −4 | 1.4902 | 62.25 | 2 | 184.6 | 4.0 | 67.9 | 3.5 |
| 0 1 8 | 1.4861 | 62.44 | 2 | 91.0 | 1.0 | 82.4 | 5.2 |
| 4 4 −2 | 1.4646 | 63.47 | 2 | 406.1 | 18.5 | 245.5 | 45.1 |
| 1 7 −1 | 1.4470 | 64.33 | 2 | 155.2 | 2.6 | 44.0 | 1.4 |
| 4 4 6 | 1.4432 | 64.52 | 2 | 398.7 | 17.2 | 214.8 | 33.7 |
| 3 4 −4 | 1.4386 | 64.75 | 2 | 158.3 | 2.7 | 46.5 | 1.6 |
| 0 0 8 | 1.4382 | 64.77 | 2 | 365.8 | 14.3 | 209.0 | 31.7 |
| 4 2 6 | 1.4329 | 65.04 | 2 | 64.4 | 0.4 | 66.6 | 3.2 |
| 1 2 −7 | 1.4148 | 65.98 | 2 | 167.9 | 2.9 | 69.4 | 3.4 |
| 4 5 6 | 1.4071 | 66.38 | 2 | 29.5 | 0.1 | 78.6 | 4.3 |
| 1 8 3 | 1.4022 | 66.64 | 2 | 154.0 | 2.4 | 65.3 | 3.0 |
| 5 3 0 | 1.3918 | 67.21 | 2 | 162.1 | 2.6 | 98.2 | 6.6 |
| 4 −3 0 | 1.3815 | 67.78 | 2 | 151.2 | 2.2 | 173.6 | 20.5 |
| 0 7 6 | 1.3800 | 67.86 | 2 | 142.7 | 2.0 | 155.4 | 16.4 |
| −1 7 4 | 1.3772 | 68.02 | 2 | 86.5 | 0.7 | 77.7 | 4.1 |
| −3 2 6 | 1.3754 | 68.12 | 2 | 134.0 | 1.7 | 70.0 | 3.3 |
| 2 8 1 | 1.3666 | 68.62 | 2 | 211.3 | 4.2 | 37.4 | 0.9 |
| 1 −7 0 | 1.3629 | 68.83 | 2 | 50.4 | 0.2 | 62.1 | 2.6 |
| 2 8 5 | 1.3616 | 68.91 | 2 | 220.3 | 4.6 | 33.0 | 0.7 |
| 1 3 9 | 1.3585 | 69.08 | 2 | 125.2 | 1.5 | 65.0 | 2.8 |
| 3 5 8 | 1.3463 | 69.80 | 2 | 92.2 | 0.8 | 63.8 | 2.7 |

### Limits

As a test, six supercells were drawn from the harmonic phonons' own distribution of displacements, with zero-point motion. This is the rms force that the harmonic constants miss in them, as a share of the whole, at the first of 100, 300 and 600 K where it passes 40%. The test's supercell is smaller than the phonons', and has harmonic constants of its own. A large share need not shift an element's mean frequency much.

| T (K) | All atoms of S103 | F | Mg | K | Zn | Sn |
| --- | --- | --- | --- | --- | --- | --- |
| 300 | 35% | 34% | 34% | 38% | 41% | 34% |
| 600 | 48% | 47% | 40% | 59% | 49% | 40% |

Texture, absorption, anomalous scattering and diffuse scattering are left out. In S103 48% of the rms force at 600 K isn't harmonic, so its values at that temperature and above are rough. For Zn in S103 41% of the rms force isn't harmonic at 300 K, so that element's motion is rough from there. No separate long-range electric term is added to the phonons, so the splitting of longitudinal from transverse optical modes is missing at Γ and rough near it.

## Local structure and the atoms' vibrations of polymorph S103

The phonons here are calculated in the learned interatomic potential that was used for the structure search.

Total scattering and X-ray absorption fine structure see distances between atoms, blurred by vibration. Neighbours tend to move together, so the blur is less than their separate motions would give. For two atoms joined by the unit vector d, the mean square relative displacement is σ² = d·U₁·d + d·U₂·d − 2⟨(d·u₁)(d·u₂)⟩, where U is an atom's own mean square displacement and the last term is summed over all the phonons with their phases.

### Polymorph S103

The phonons are the learned potential's, from a supercell of 2820 atoms and a mesh of 8×6×6 wave vectors. Distances are those of its static structure, with no thermal expansion.

#### Near contacts

Each row is a set of contacts that symmetry makes equal, in the first shell of its two elements. Two elements are listed if their shortest distance is within 1.25 times the larger of their nearest-neighbour distances. A shell ends at the widest gap in their distances that begins within 1.35 times the shortest. σ² is in Å². The last column is the share of the two atoms' separate motion at 300 K that their moving together removes.

| Pair | Length (Å) | In the primitive cell | σ² at 20 K | σ² at 100 K | σ² at 200 K | σ² at 300 K | σ² at 450 K | σ² at 600 K | Correlation |
| --- | --- | --- | --- | --- | --- | --- | --- | --- | --- |
| Mg–F | 1.939 | 1 | 0.0036 | 0.0037 | 0.0041 | 0.0048 | 0.0063 | 0.0079 | 72% |
| Mg–F | 1.953 | 1 | 0.0039 | 0.0040 | 0.0045 | 0.0054 | 0.0072 | 0.0091 | 67% |
| Mg–F | 1.957 | 1 | 0.0038 | 0.0039 | 0.0044 | 0.0053 | 0.0070 | 0.0088 | 66% |
| Mg–F | 1.960 | 1 | 0.0038 | 0.0039 | 0.0045 | 0.0055 | 0.0073 | 0.0092 | 66% |
| Mg–F | 1.962 | 1 | 0.0037 | 0.0038 | 0.0044 | 0.0054 | 0.0071 | 0.0090 | 64% |
| Mg–F | 1.974 | 1 | 0.0037 | 0.0039 | 0.0044 | 0.0054 | 0.0071 | 0.0090 | 61% |
| Mg–F | 1.978 | 1 | 0.0038 | 0.0040 | 0.0046 | 0.0055 | 0.0074 | 0.0094 | 61% |
| Mg–F | 1.979 | 1 | 0.0037 | 0.0038 | 0.0044 | 0.0054 | 0.0072 | 0.0091 | 60% |
| Mg–F | 1.984 | 1 | 0.0040 | 0.0042 | 0.0048 | 0.0059 | 0.0079 | 0.0101 | 59% |
| Mg–F | 1.988 | 1 | 0.0039 | 0.0040 | 0.0047 | 0.0057 | 0.0076 | 0.0097 | 59% |
| Mg–F | 1.990 | 1 | 0.0043 | 0.0045 | 0.0054 | 0.0068 | 0.0093 | 0.0119 | 62% |
| Mg–F | 1.992 | 1 | 0.0040 | 0.0042 | 0.0049 | 0.0061 | 0.0082 | 0.0105 | 60% |
| Mg–F | 2.003 | 1 | 0.0044 | 0.0046 | 0.0055 | 0.0069 | 0.0093 | 0.0120 | 55% |
| Mg–F | 2.004 | 1 | 0.0041 | 0.0043 | 0.0050 | 0.0062 | 0.0084 | 0.0107 | 55% |
| Mg–F | 2.007 | 1 | 0.0040 | 0.0042 | 0.0050 | 0.0062 | 0.0084 | 0.0107 | 57% |
| Mg–F | 2.014 | 1 | 0.0041 | 0.0043 | 0.0052 | 0.0065 | 0.0087 | 0.0112 | 57% |
| Mg–F | 2.027 | 1 | 0.0044 | 0.0046 | 0.0056 | 0.0070 | 0.0096 | 0.0123 | 52% |
| Mg–F | 2.032 | 1 | 0.0043 | 0.0046 | 0.0056 | 0.0071 | 0.0096 | 0.0123 | 52% |
| Mg–F | 2.036 | 1 | 0.0044 | 0.0047 | 0.0057 | 0.0073 | 0.0100 | 0.0128 | 53% |
| Mg–F | 2.040 | 1 | 0.0054 | 0.0060 | 0.0081 | 0.0107 | 0.0151 | 0.0197 | 50% |
| Mg–F | 2.051 | 1 | 0.0048 | 0.0051 | 0.0063 | 0.0081 | 0.0112 | 0.0144 | 47% |
| Mg–F | 2.052 | 1 | 0.0047 | 0.0050 | 0.0061 | 0.0079 | 0.0108 | 0.0139 | 49% |
| Mg–F | 2.062 | 1 | 0.0049 | 0.0052 | 0.0066 | 0.0085 | 0.0117 | 0.0151 | 46% |
| Mg–F | 2.074 | 1 | 0.0055 | 0.0059 | 0.0078 | 0.0103 | 0.0145 | 0.0189 | 49% |
| K–F | 2.509 | 1 | 0.0052 | 0.0057 | 0.0077 | 0.0104 | 0.0147 | 0.0192 | 65% |
| K–F | 2.547 | 1 | 0.0057 | 0.0063 | 0.0088 | 0.0119 | 0.0171 | 0.0224 | 62% |
| K–F | 2.574 | 1 | 0.0060 | 0.0068 | 0.0097 | 0.0132 | 0.0190 | 0.0249 | 58% |
| K–F | 2.585 | 1 | 0.0054 | 0.0062 | 0.0088 | 0.0120 | 0.0171 | 0.0225 | 53% |
| K–F | 2.603 | 1 | 0.0067 | 0.0078 | 0.0116 | 0.0162 | 0.0235 | 0.0309 | 56% |
| K–F | 2.607 | 1 | 0.0068 | 0.0081 | 0.0122 | 0.0171 | 0.0248 | 0.0327 | 57% |
| K–F | 2.607 | 1 | 0.0061 | 0.0070 | 0.0101 | 0.0140 | 0.0201 | 0.0264 | 52% |
| K–F | 2.623 | 1 | 0.0069 | 0.0081 | 0.0122 | 0.0170 | 0.0246 | 0.0325 | 52% |
| K–F | 2.627 | 1 | 0.0062 | 0.0071 | 0.0103 | 0.0143 | 0.0205 | 0.0270 | 45% |
| K–F | 2.629 | 1 | 0.0067 | 0.0078 | 0.0116 | 0.0162 | 0.0235 | 0.0309 | 51% |
| K–F | 2.634 | 1 | 0.0069 | 0.0080 | 0.0120 | 0.0168 | 0.0243 | 0.0321 | 48% |
| K–F | 2.647 | 1 | 0.0067 | 0.0080 | 0.0121 | 0.0169 | 0.0244 | 0.0322 | 44% |
| K–F | 2.652 | 1 | 0.0063 | 0.0079 | 0.0120 | 0.0168 | 0.0244 | 0.0321 | 42% |
| K–F | 2.655 | 1 | 0.0068 | 0.0082 | 0.0124 | 0.0173 | 0.0251 | 0.0331 | 43% |
| K–F | 2.658 | 1 | 0.0065 | 0.0080 | 0.0122 | 0.0171 | 0.0247 | 0.0326 | 40% |
| K–F | 2.662 | 1 | 0.0062 | 0.0081 | 0.0126 | 0.0177 | 0.0257 | 0.0338 | 34% |
| K–F | 2.678 | 1 | 0.0067 | 0.0084 | 0.0129 | 0.0181 | 0.0263 | 0.0347 | 34% |
| K–F | 2.678 | 1 | 0.0068 | 0.0083 | 0.0127 | 0.0178 | 0.0259 | 0.0341 | 41% |
| K–F | 2.694 | 1 | 0.0071 | 0.0089 | 0.0138 | 0.0194 | 0.0283 | 0.0373 | 37% |
| K–F | 2.695 | 1 | 0.0067 | 0.0081 | 0.0122 | 0.0170 | 0.0247 | 0.0325 | 37% |
| K–F | 2.695 | 1 | 0.0069 | 0.0084 | 0.0128 | 0.0179 | 0.0260 | 0.0342 | 42% |
| K–F | 2.699 | 1 | 0.0066 | 0.0079 | 0.0120 | 0.0167 | 0.0242 | 0.0319 | 35% |
| K–F | 2.700 | 1 | 0.0070 | 0.0087 | 0.0134 | 0.0189 | 0.0275 | 0.0363 | 38% |
| K–F | 2.701 | 1 | 0.0075 | 0.0094 | 0.0148 | 0.0209 | 0.0306 | 0.0403 | 43% |
| K–F | 2.701 | 1 | 0.0070 | 0.0090 | 0.0142 | 0.0201 | 0.0293 | 0.0387 | 31% |
| K–F | 2.704 | 1 | 0.0067 | 0.0090 | 0.0144 | 0.0203 | 0.0297 | 0.0392 | 26% |
| K–F | 2.710 | 1 | 0.0077 | 0.0097 | 0.0153 | 0.0218 | 0.0318 | 0.0420 | 37% |
| K–F | 2.712 | 1 | 0.0075 | 0.0097 | 0.0153 | 0.0216 | 0.0316 | 0.0417 | 33% |
| K–F | 2.715 | 1 | 0.0077 | 0.0100 | 0.0159 | 0.0226 | 0.0331 | 0.0437 | 31% |
| K–F | 2.717 | 1 | 0.0080 | 0.0104 | 0.0166 | 0.0236 | 0.0346 | 0.0457 | 31% |
| K–F | 2.717 | 1 | 0.0076 | 0.0095 | 0.0148 | 0.0210 | 0.0306 | 0.0404 | 37% |
| K–F | 2.721 | 1 | 0.0075 | 0.0096 | 0.0151 | 0.0214 | 0.0312 | 0.0412 | 32% |
| K–F | 2.729 | 1 | 0.0081 | 0.0103 | 0.0165 | 0.0235 | 0.0344 | 0.0455 | 36% |
| K–F | 2.732 | 1 | 0.0071 | 0.0091 | 0.0141 | 0.0200 | 0.0291 | 0.0384 | 30% |
| K–F | 2.732 | 1 | 0.0071 | 0.0088 | 0.0136 | 0.0191 | 0.0278 | 0.0367 | 32% |
| K–F | 2.740 | 1 | 0.0065 | 0.0087 | 0.0136 | 0.0193 | 0.0281 | 0.0370 | 24% |
| K–F | 2.741 | 1 | 0.0075 | 0.0094 | 0.0148 | 0.0210 | 0.0306 | 0.0404 | 32% |
| K–F | 2.749 | 1 | 0.0080 | 0.0104 | 0.0167 | 0.0238 | 0.0349 | 0.0461 | 30% |
| K–F | 2.752 | 1 | 0.0074 | 0.0093 | 0.0145 | 0.0205 | 0.0298 | 0.0394 | 27% |
| K–F | 2.755 | 1 | 0.0081 | 0.0107 | 0.0173 | 0.0246 | 0.0361 | 0.0477 | 30% |
| K–F | 2.757 | 1 | 0.0072 | 0.0090 | 0.0140 | 0.0197 | 0.0287 | 0.0378 | 27% |
| K–F | 2.758 | 1 | 0.0077 | 0.0099 | 0.0157 | 0.0223 | 0.0326 | 0.0430 | 32% |
| K–F | 2.760 | 1 | 0.0088 | 0.0127 | 0.0213 | 0.0306 | 0.0451 | 0.0597 | 30% |
| K–F | 2.762 | 1 | 0.0078 | 0.0100 | 0.0159 | 0.0226 | 0.0331 | 0.0437 | 28% |
| K–F | 2.762 | 1 | 0.0073 | 0.0091 | 0.0142 | 0.0200 | 0.0292 | 0.0385 | 29% |
| K–F | 2.762 | 1 | 0.0068 | 0.0088 | 0.0138 | 0.0195 | 0.0284 | 0.0374 | 28% |
| K–F | 2.762 | 1 | 0.0077 | 0.0099 | 0.0157 | 0.0223 | 0.0325 | 0.0430 | 27% |
| K–F | 2.768 | 1 | 0.0082 | 0.0108 | 0.0174 | 0.0248 | 0.0363 | 0.0480 | 29% |
| K–F | 2.768 | 1 | 0.0086 | 0.0114 | 0.0185 | 0.0264 | 0.0388 | 0.0513 | 26% |
| K–F | 2.774 | 1 | 0.0078 | 0.0100 | 0.0160 | 0.0227 | 0.0332 | 0.0439 | 27% |
| K–F | 2.778 | 1 | 0.0086 | 0.0114 | 0.0185 | 0.0265 | 0.0389 | 0.0514 | 36% |
| K–F | 2.780 | 1 | 0.0079 | 0.0101 | 0.0160 | 0.0227 | 0.0332 | 0.0439 | 28% |
| K–F | 2.780 | 1 | 0.0085 | 0.0117 | 0.0191 | 0.0275 | 0.0403 | 0.0533 | 23% |
| K–F | 2.781 | 1 | 0.0077 | 0.0098 | 0.0155 | 0.0219 | 0.0321 | 0.0423 | 26% |
| K–F | 2.786 | 1 | 0.0079 | 0.0100 | 0.0158 | 0.0224 | 0.0328 | 0.0433 | 28% |
| K–F | 2.789 | 1 | 0.0083 | 0.0112 | 0.0182 | 0.0261 | 0.0383 | 0.0506 | 28% |
| K–F | 2.790 | 1 | 0.0084 | 0.0114 | 0.0186 | 0.0267 | 0.0392 | 0.0518 | 21% |
| K–F | 2.790 | 1 | 0.0094 | 0.0137 | 0.0231 | 0.0333 | 0.0491 | 0.0651 | 36% |
| K–F | 2.791 | 1 | 0.0076 | 0.0098 | 0.0155 | 0.0219 | 0.0321 | 0.0423 | 25% |
| K–F | 2.794 | 1 | 0.0085 | 0.0111 | 0.0181 | 0.0259 | 0.0380 | 0.0502 | 25% |
| K–F | 2.800 | 1 | 0.0085 | 0.0112 | 0.0181 | 0.0259 | 0.0380 | 0.0502 | 27% |
| K–F | 2.810 | 1 | 0.0091 | 0.0126 | 0.0210 | 0.0302 | 0.0444 | 0.0588 | 21% |
| K–F | 2.815 | 1 | 0.0103 | 0.0154 | 0.0264 | 0.0383 | 0.0566 | 0.0750 | 23% |
| K–F | 2.821 | 1 | 0.0089 | 0.0122 | 0.0202 | 0.0291 | 0.0427 | 0.0566 | 21% |
| K–F | 2.822 | 1 | 0.0083 | 0.0113 | 0.0185 | 0.0266 | 0.0390 | 0.0516 | 21% |
| K–F | 2.823 | 1 | 0.0083 | 0.0110 | 0.0178 | 0.0254 | 0.0373 | 0.0493 | 18% |
| K–F | 2.826 | 1 | 0.0084 | 0.0113 | 0.0184 | 0.0263 | 0.0387 | 0.0511 | 20% |
| K–F | 2.829 | 1 | 0.0085 | 0.0113 | 0.0185 | 0.0264 | 0.0388 | 0.0513 | 24% |
| K–F | 2.830 | 1 | 0.0085 | 0.0115 | 0.0189 | 0.0270 | 0.0397 | 0.0525 | 21% |
| K–F | 2.830 | 1 | 0.0085 | 0.0116 | 0.0190 | 0.0272 | 0.0399 | 0.0528 | 21% |
| K–F | 2.831 | 1 | 0.0088 | 0.0123 | 0.0204 | 0.0293 | 0.0431 | 0.0570 | 18% |
| K–F | 2.834 | 1 | 0.0085 | 0.0114 | 0.0187 | 0.0267 | 0.0392 | 0.0519 | 22% |
| K–F | 2.835 | 1 | 0.0082 | 0.0112 | 0.0184 | 0.0263 | 0.0386 | 0.0511 | 22% |
| K–F | 2.837 | 1 | 0.0084 | 0.0113 | 0.0184 | 0.0263 | 0.0386 | 0.0511 | 14% |
| K–F | 2.841 | 1 | 0.0082 | 0.0110 | 0.0179 | 0.0256 | 0.0375 | 0.0496 | 18% |
| K–F | 2.843 | 1 | 0.0094 | 0.0134 | 0.0226 | 0.0327 | 0.0481 | 0.0637 | 17% |
| K–F | 2.846 | 1 | 0.0087 | 0.0116 | 0.0190 | 0.0273 | 0.0401 | 0.0530 | 18% |
| K–F | 2.852 | 1 | 0.0087 | 0.0117 | 0.0193 | 0.0276 | 0.0406 | 0.0537 | 18% |
| K–F | 2.853 | 1 | 0.0084 | 0.0115 | 0.0189 | 0.0271 | 0.0398 | 0.0527 | 15% |
| K–F | 2.855 | 1 | 0.0087 | 0.0122 | 0.0203 | 0.0292 | 0.0429 | 0.0568 | 15% |
| K–F | 2.855 | 1 | 0.0087 | 0.0118 | 0.0195 | 0.0280 | 0.0411 | 0.0544 | 17% |
| K–F | 2.859 | 1 | 0.0100 | 0.0148 | 0.0254 | 0.0368 | 0.0543 | 0.0719 | 14% |
| K–F | 2.860 | 1 | 0.0089 | 0.0123 | 0.0204 | 0.0294 | 0.0432 | 0.0572 | 16% |
| K–F | 2.864 | 1 | 0.0090 | 0.0125 | 0.0209 | 0.0300 | 0.0442 | 0.0585 | 13% |
| K–F | 2.865 | 1 | 0.0088 | 0.0121 | 0.0201 | 0.0288 | 0.0424 | 0.0561 | 13% |
| K–F | 2.866 | 1 | 0.0085 | 0.0116 | 0.0190 | 0.0272 | 0.0400 | 0.0529 | 14% |
| K–F | 2.867 | 1 | 0.0083 | 0.0112 | 0.0183 | 0.0262 | 0.0384 | 0.0507 | 17% |
| K–F | 2.868 | 1 | 0.0087 | 0.0120 | 0.0197 | 0.0283 | 0.0416 | 0.0551 | 17% |
| K–F | 2.870 | 1 | 0.0084 | 0.0115 | 0.0188 | 0.0270 | 0.0396 | 0.0524 | 13% |
| K–F | 2.870 | 1 | 0.0091 | 0.0128 | 0.0214 | 0.0308 | 0.0454 | 0.0601 | 16% |
| K–F | 2.897 | 1 | 0.0087 | 0.0119 | 0.0197 | 0.0283 | 0.0415 | 0.0550 | 13% |
| K–F | 2.902 | 1 | 0.0095 | 0.0139 | 0.0236 | 0.0341 | 0.0503 | 0.0666 | 10% |
| K–F | 2.905 | 1 | 0.0087 | 0.0121 | 0.0200 | 0.0287 | 0.0422 | 0.0559 | 9% |
| K–F | 2.912 | 1 | 0.0090 | 0.0127 | 0.0212 | 0.0305 | 0.0449 | 0.0594 | 13% |
| K–F | 2.936 | 1 | 0.0085 | 0.0115 | 0.0189 | 0.0271 | 0.0398 | 0.0527 | 11% |
| K–F | 2.940 | 1 | 0.0100 | 0.0153 | 0.0263 | 0.0382 | 0.0564 | 0.0748 | 7% |
| K–F | 2.949 | 1 | 0.0094 | 0.0137 | 0.0232 | 0.0335 | 0.0494 | 0.0654 | 7% |
| K–F | 2.952 | 1 | 0.0092 | 0.0134 | 0.0227 | 0.0328 | 0.0483 | 0.0640 | 5% |
| K–F | 2.953 | 1 | 0.0099 | 0.0146 | 0.0250 | 0.0362 | 0.0535 | 0.0709 | 6% |
| K–F | 2.954 | 1 | 0.0095 | 0.0139 | 0.0235 | 0.0340 | 0.0501 | 0.0664 | 7% |
| K–F | 2.957 | 1 | 0.0100 | 0.0152 | 0.0261 | 0.0379 | 0.0560 | 0.0743 | 5% |
| K–F | 2.960 | 1 | 0.0099 | 0.0147 | 0.0251 | 0.0364 | 0.0538 | 0.0713 | 5% |
| K–F | 2.968 | 1 | 0.0092 | 0.0131 | 0.0220 | 0.0317 | 0.0467 | 0.0619 | 8% |
| K–F | 2.968 | 1 | 0.0098 | 0.0150 | 0.0258 | 0.0374 | 0.0552 | 0.0733 | 1% |
| K–F | 2.973 | 1 | 0.0103 | 0.0159 | 0.0275 | 0.0399 | 0.0590 | 0.0783 | 8% |
| K–F | 2.973 | 1 | 0.0094 | 0.0135 | 0.0228 | 0.0329 | 0.0485 | 0.0642 | 9% |
| K–F | 2.974 | 1 | 0.0096 | 0.0139 | 0.0235 | 0.0339 | 0.0500 | 0.0663 | 7% |
| K–F | 2.976 | 1 | 0.0098 | 0.0146 | 0.0249 | 0.0360 | 0.0532 | 0.0705 | 5% |
| K–F | 2.980 | 1 | 0.0104 | 0.0159 | 0.0274 | 0.0398 | 0.0588 | 0.0781 | 0% |
| K–F | 2.996 | 1 | 0.0097 | 0.0142 | 0.0242 | 0.0351 | 0.0517 | 0.0686 | 4% |
| K–F | 3.010 | 1 | 0.0096 | 0.0144 | 0.0245 | 0.0355 | 0.0523 | 0.0694 | 1% |
| K–F | 3.011 | 1 | 0.0099 | 0.0149 | 0.0255 | 0.0370 | 0.0547 | 0.0725 | 5% |
| K–F | 3.020 | 1 | 0.0113 | 0.0199 | 0.0355 | 0.0519 | 0.0771 | 0.1023 | −14% |
| K–F | 3.028 | 1 | 0.0108 | 0.0172 | 0.0301 | 0.0438 | 0.0649 | 0.0861 | −1% |
| K–F | 3.029 | 1 | 0.0102 | 0.0156 | 0.0268 | 0.0390 | 0.0576 | 0.0764 | −2% |
| K–F | 3.039 | 1 | 0.0093 | 0.0138 | 0.0233 | 0.0337 | 0.0498 | 0.0659 | 1% |
| K–F | 3.043 | 1 | 0.0109 | 0.0174 | 0.0304 | 0.0444 | 0.0657 | 0.0872 | 2% |
| K–F | 3.050 | 1 | 0.0116 | 0.0193 | 0.0343 | 0.0502 | 0.0744 | 0.0988 | −4% |
| K–F | 3.093 | 1 | 0.0113 | 0.0193 | 0.0344 | 0.0503 | 0.0746 | 0.0990 | −11% |
| K–F | 3.104 | 1 | 0.0082 | 0.0116 | 0.0192 | 0.0276 | 0.0405 | 0.0536 | 2% |
| K–F | 3.109 | 1 | 0.0116 | 0.0199 | 0.0355 | 0.0520 | 0.0771 | 0.1024 | 0% |
| K–F | 3.124 | 1 | 0.0118 | 0.0203 | 0.0364 | 0.0533 | 0.0790 | 0.1050 | −10% |
| K–F | 3.133 | 1 | 0.0089 | 0.0131 | 0.0222 | 0.0320 | 0.0472 | 0.0625 | 0% |
| K–F | 3.138 | 1 | 0.0101 | 0.0161 | 0.0279 | 0.0406 | 0.0600 | 0.0796 | −3% |
| K–F | 3.210 | 1 | 0.0089 | 0.0136 | 0.0231 | 0.0334 | 0.0493 | 0.0653 | −4% |
| K–F | 3.251 | 1 | 0.0120 | 0.0219 | 0.0395 | 0.0580 | 0.0861 | 0.1144 | −7% |
| K–F | 3.316 | 1 | 0.0093 | 0.0152 | 0.0264 | 0.0384 | 0.0568 | 0.0753 | −4% |
| K–F | 3.320 | 1 | 0.0093 | 0.0144 | 0.0246 | 0.0356 | 0.0525 | 0.0696 | −3% |
| K–F | 3.376 | 1 | 0.0101 | 0.0169 | 0.0295 | 0.0430 | 0.0637 | 0.0845 | −3% |
| Zn–F | 1.955 | 1 | 0.0029 | 0.0030 | 0.0034 | 0.0042 | 0.0056 | 0.0071 | 74% |
| Zn–F | 1.972 | 1 | 0.0032 | 0.0034 | 0.0040 | 0.0050 | 0.0068 | 0.0088 | 70% |
| Zn–F | 1.980 | 1 | 0.0034 | 0.0036 | 0.0043 | 0.0055 | 0.0076 | 0.0098 | 70% |
| Zn–F | 2.016 | 1 | 0.0034 | 0.0036 | 0.0046 | 0.0060 | 0.0083 | 0.0107 | 59% |
| Zn–F | 2.019 | 1 | 0.0033 | 0.0036 | 0.0046 | 0.0059 | 0.0082 | 0.0105 | 60% |
| Zn–F | 2.027 | 1 | 0.0033 | 0.0036 | 0.0045 | 0.0058 | 0.0080 | 0.0103 | 60% |
| Zn–F | 2.029 | 1 | 0.0033 | 0.0036 | 0.0045 | 0.0057 | 0.0079 | 0.0102 | 59% |
| Zn–F | 2.035 | 1 | 0.0034 | 0.0037 | 0.0047 | 0.0061 | 0.0085 | 0.0109 | 59% |
| Zn–F | 2.035 | 1 | 0.0035 | 0.0038 | 0.0049 | 0.0064 | 0.0089 | 0.0116 | 57% |
| Zn–F | 2.039 | 1 | 0.0034 | 0.0037 | 0.0047 | 0.0061 | 0.0084 | 0.0109 | 60% |
| Zn–F | 2.052 | 1 | 0.0037 | 0.0040 | 0.0052 | 0.0068 | 0.0094 | 0.0122 | 55% |
| Zn–F | 2.054 | 1 | 0.0036 | 0.0039 | 0.0050 | 0.0066 | 0.0092 | 0.0119 | 57% |
| Zn–F | 2.063 | 1 | 0.0037 | 0.0040 | 0.0053 | 0.0069 | 0.0096 | 0.0125 | 52% |
| Zn–F | 2.069 | 1 | 0.0039 | 0.0043 | 0.0057 | 0.0076 | 0.0107 | 0.0139 | 51% |
| Zn–F | 2.083 | 1 | 0.0040 | 0.0045 | 0.0060 | 0.0080 | 0.0113 | 0.0147 | 47% |
| Zn–F | 2.087 | 1 | 0.0039 | 0.0045 | 0.0061 | 0.0082 | 0.0116 | 0.0151 | 57% |
| Zn–F | 2.095 | 1 | 0.0041 | 0.0046 | 0.0062 | 0.0083 | 0.0118 | 0.0154 | 45% |
| Zn–F | 2.122 | 1 | 0.0041 | 0.0048 | 0.0067 | 0.0091 | 0.0129 | 0.0168 | 43% |
| Sn–F | 2.036 | 1 | 0.0024 | 0.0025 | 0.0028 | 0.0034 | 0.0044 | 0.0056 | 89% |
| Sn–F | 2.065 | 1 | 0.0026 | 0.0027 | 0.0031 | 0.0038 | 0.0051 | 0.0065 | 77% |
| Sn–F | 2.080 | 1 | 0.0028 | 0.0029 | 0.0034 | 0.0042 | 0.0057 | 0.0073 | 81% |
| Sn–F | 2.083 | 1 | 0.0026 | 0.0027 | 0.0032 | 0.0039 | 0.0052 | 0.0067 | 80% |
| Sn–F | 2.103 | 1 | 0.0028 | 0.0030 | 0.0036 | 0.0045 | 0.0061 | 0.0078 | 72% |
| Sn–F | 2.104 | 1 | 0.0029 | 0.0030 | 0.0036 | 0.0045 | 0.0061 | 0.0079 | 82% |
| Sn–F | 2.107 | 1 | 0.0028 | 0.0030 | 0.0035 | 0.0044 | 0.0059 | 0.0076 | 80% |
| Sn–F | 2.108 | 1 | 0.0028 | 0.0029 | 0.0036 | 0.0045 | 0.0061 | 0.0079 | 70% |
| Sn–F | 2.123 | 1 | 0.0030 | 0.0031 | 0.0038 | 0.0048 | 0.0065 | 0.0084 | 79% |
| Sn–F | 2.123 | 1 | 0.0028 | 0.0030 | 0.0037 | 0.0048 | 0.0065 | 0.0084 | 68% |
| Sn–F | 2.187 | 1 | 0.0037 | 0.0042 | 0.0057 | 0.0077 | 0.0109 | 0.0142 | 70% |
| Sn–F | 2.191 | 1 | 0.0034 | 0.0038 | 0.0050 | 0.0066 | 0.0093 | 0.0121 | 64% |
| Sn–F | 2.197 | 1 | 0.0035 | 0.0038 | 0.0051 | 0.0067 | 0.0095 | 0.0123 | 66% |
| Sn–F | 2.227 | 1 | 0.0033 | 0.0038 | 0.0051 | 0.0068 | 0.0096 | 0.0125 | 59% |
| Sn–F | 2.254 | 1 | 0.0036 | 0.0040 | 0.0055 | 0.0073 | 0.0104 | 0.0135 | 59% |
| Sn–F | 2.256 | 1 | 0.0038 | 0.0047 | 0.0068 | 0.0092 | 0.0132 | 0.0173 | 46% |
| Sn–F | 2.325 | 1 | 0.0037 | 0.0046 | 0.0066 | 0.0090 | 0.0128 | 0.0167 | 50% |
| Sn–F | 2.332 | 1 | 0.0038 | 0.0047 | 0.0068 | 0.0093 | 0.0133 | 0.0174 | 51% |
| Sn–F | 2.346 | 1 | 0.0058 | 0.0097 | 0.0166 | 0.0239 | 0.0352 | 0.0466 | 12% |
| Sn–F | 2.348 | 1 | 0.0042 | 0.0055 | 0.0083 | 0.0115 | 0.0166 | 0.0218 | 39% |
| Sn–F | 2.361 | 1 | 0.0069 | 0.0113 | 0.0194 | 0.0281 | 0.0415 | 0.0550 | 16% |
| Sn–F | 2.477 | 1 | 0.0046 | 0.0064 | 0.0101 | 0.0142 | 0.0207 | 0.0273 | 29% |
| Sn–F | 2.578 | 1 | 0.0052 | 0.0084 | 0.0140 | 0.0202 | 0.0296 | 0.0391 | 20% |
| Sn–F | 2.592 | 1 | 0.0054 | 0.0086 | 0.0145 | 0.0208 | 0.0305 | 0.0404 | 13% |

Where a shell is narrow, a measurement sees its thermal σ² and the static variance of its lengths added together. By kind, and split at any gap of over 0.2 Å, these are:

| Pair | Contacts in the primitive cell | Mean length (Å) | Static variance (Å²) | Thermal σ² at 20 K (Å²) | At 300 K | Range of lengths (Å) | Range of σ² at 300 K |
| --- | --- | --- | --- | --- | --- | --- | --- |
| Mg–F | 24 | 2.002 | 0.0013 | 0.0042 | 0.0067 | 1.939 to 2.074 | 0.0048 to 0.0107 |
| K–F | 129 | 2.839 | 0.0263 | 0.0084 | 0.0276 | 2.509 to 3.376 | 0.0104 to 0.0580 |
| Zn–F | 18 | 2.041 | 0.0018 | 0.0036 | 0.0066 | 1.955 to 2.122 | 0.0042 to 0.0091 |
| Sn–F | 24 | 2.233 | 0.0240 | 0.0037 | 0.0093 | 2.036 to 2.592 | 0.0034 to 0.0281 |

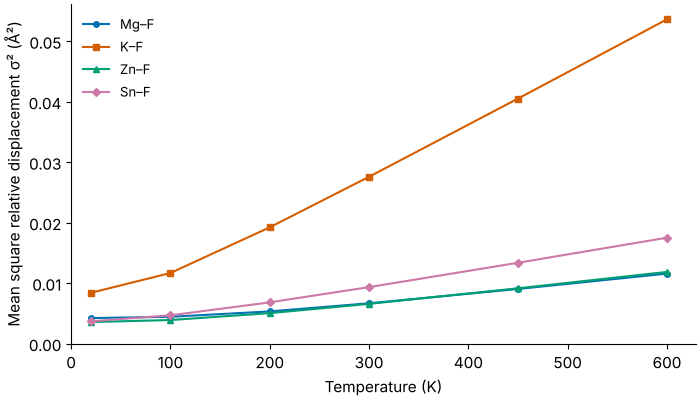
The mean σ² of each kind of near contact in S103. A stiff bond has a small value that rises slowly.

#### Pair distribution

Every pair within 13.5 Å adds a Gaussian of variance σ² at its distance. With ρᵢⱼ(r) the pairs of two elements per Å and per atom, each counted from both of its atoms, ρ the atoms per Å³ and w an element's weight, G(r) = Σ wᵢ·wⱼ·ρᵢⱼ(r)/(⟨w⟩²·r) − 4πr·ρ. Here ρ = 1/14.433. For X-rays w is taken as the atomic number, and for neutrons it is the natural element's scattering length in pymatgen's table. At 300 K, in 1/Å²:

| r (Å) | X-rays | neutrons |
| --- | --- | --- |
| 1.20 | −1.04 | −1.04 |
| 1.30 | −1.13 | −1.13 |
| 1.40 | −1.22 | −1.22 |
| 1.50 | −1.31 | −1.31 |
| 1.60 | −1.39 | −1.39 |
| 1.70 | −1.48 | −1.48 |
| 1.80 | −1.48 | −1.40 |
| 1.90 | −0.68 | −0.01 |
| 2.00 | 1.20 | 2.18 |
| 2.10 | 1.63 | 1.60 |
| 2.20 | −0.10 | −0.44 |
| 2.30 | −0.96 | −1.24 |
| 2.40 | −1.24 | −1.35 |
| 2.50 | −0.97 | −0.75 |
| 2.60 | −0.24 | 0.69 |
| 2.70 | 0.51 | 2.55 |
| 2.80 | 0.77 | 3.69 |
| 2.90 | 0.28 | 2.98 |
| 3.00 | −0.60 | 1.10 |
| 3.10 | −1.23 | −0.42 |
| 3.20 | −1.13 | −1.09 |
| 3.30 | −0.10 | −1.14 |
| 3.40 | 1.11 | −0.96 |
| 3.50 | 1.68 | −0.96 |
| 3.60 | 1.47 | −1.23 |
| 3.70 | 0.76 | −1.54 |
| 3.80 | 0.13 | −1.56 |
| 3.90 | −0.03 | −1.11 |
| 4.00 | 0.42 | −0.57 |
| 4.10 | 0.59 | −0.59 |
| 4.20 | 0.08 | −0.81 |
| 4.30 | −0.20 | −0.50 |
| 4.40 | 0.12 | 0.39 |
| 4.50 | 0.61 | 1.29 |
| 4.60 | 0.74 | 1.67 |
| 4.70 | 0.60 | 1.76 |
| 4.80 | 0.49 | 1.95 |
| 4.90 | 0.28 | 2.02 |
| 5.00 | −0.22 | 1.61 |
| 5.10 | −0.92 | 0.75 |
| 5.20 | −1.56 | −0.19 |
| 5.30 | −1.98 | −0.90 |
| 5.40 | −2.12 | −1.28 |
| 5.50 | −1.98 | −1.32 |
| 5.60 | −1.43 | −1.03 |
| 5.70 | −0.57 | −0.67 |
| 5.80 | 0.12 | −0.54 |
| 5.90 | 0.34 | −0.55 |
| 6.00 | 0.29 | −0.36 |
| 6.10 | 0.28 | 0.02 |
| 6.20 | 0.23 | 0.26 |
| 6.30 | 0.04 | 0.26 |
| 6.40 | −0.12 | 0.16 |
| 6.50 | 0.02 | 0.02 |
| 6.60 | 0.64 | −0.14 |
| 6.70 | 1.64 | −0.22 |
| 6.80 | 2.38 | −0.26 |
| 6.90 | 2.53 | −0.23 |
| 7.00 | 2.51 | −0.04 |
| 7.10 | 2.28 | 0.26 |
| 7.20 | 1.59 | 0.58 |
| 7.30 | 0.90 | 1.05 |
| 7.40 | 0.48 | 1.51 |
| 7.50 | −0.04 | 1.62 |
| 7.60 | −0.88 | 1.13 |
| 7.70 | −1.78 | 0.18 |
| 7.80 | −2.52 | −0.84 |
| 7.90 | −2.97 | −1.58 |
| 8.00 | −3.01 | −1.88 |

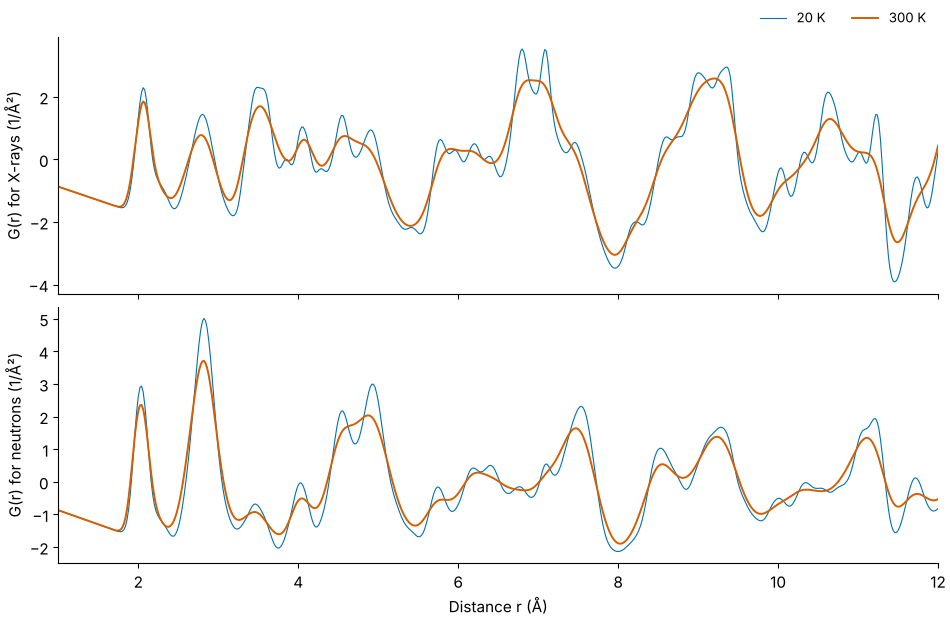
The reduced pair distribution function of S103 at 20 and 300 K, weighted for X-rays and for neutrons. The peaks' widths come from harmonic vibration alone, with no instrument's blur.

#### Kinetic energies and isotopes

An atom's kinetic energy K is half of its share of every mode's energy, and its mean force constant is its mass times its mean square angular frequency. K exceeds the classical 3kT/2 by an amount that, when hot, goes as the force constant over the mass, so among one element's sites the stiffest draws the heavy isotopes most. Modes too soft to count elsewhere are given their classical energy here. For a nominal isotope one unit heavier than the element's mean mass m, whether or not it has one, ln β = (K/kT − 3/2)/(m + 1), to first order in the mass. For the first site below at 300 K that is (45.114/25.852 − 1.5)/(19.00 + 1) = 12.25×10⁻³. Between two phases at equilibrium the difference of their 1000 ln β is the vibrational part of the fractionation, per thousand. In the heaviest elements the nucleus's size matters more.

| Element | Atoms | Nearest neighbour (Å) | K at 20 K (meV) | K at 300 K | K at 600 K | Force constant (N/m) | 1000 ln β at 300 K | At 600 K |
| --- | --- | --- | --- | --- | --- | --- | --- | --- |
| F | 1 | 2.054 | 25.339 | 45.114 | 80.854 | 101 | 12.25 | 3.19 |
| F | 1 | 2.027 | 23.698 | 44.449 | 80.505 | 90 | 10.97 | 2.85 |
| F | 1 | 1.974 | 24.777 | 44.941 | 80.766 | 98 | 11.92 | 3.10 |
| F | 1 | 1.962 | 25.067 | 45.261 | 80.951 | 104 | 12.54 | 3.28 |
| F | 1 | 2.027 | 23.510 | 44.120 | 80.314 | 84 | 10.33 | 2.67 |
| F | 1 | 2.051 | 22.840 | 43.732 | 80.106 | 78 | 9.58 | 2.47 |
| F | 1 | 2.004 | 24.057 | 44.431 | 80.485 | 89 | 10.93 | 2.83 |
| F | 1 | 2.052 | 23.045 | 43.948 | 80.225 | 81 | 10.00 | 2.58 |
| F | 1 | 1.990 | 22.182 | 43.576 | 80.027 | 75 | 9.28 | 2.39 |
| F | 1 | 1.980 | 21.556 | 43.382 | 79.930 | 72 | 8.90 | 2.30 |
| F | 1 | 1.939 | 22.831 | 43.933 | 80.225 | 81 | 9.97 | 2.58 |
| F | 1 | 1.960 | 21.636 | 43.612 | 80.059 | 76 | 9.35 | 2.42 |
| F | 1 | 2.074 | 23.050 | 43.829 | 80.154 | 79 | 9.77 | 2.51 |
| F | 1 | 2.036 | 24.557 | 45.028 | 80.818 | 100 | 12.09 | 3.15 |
| F | 1 | 2.123 | 21.830 | 43.501 | 79.990 | 74 | 9.13 | 2.35 |
| F | 1 | 2.032 | 25.300 | 44.978 | 80.773 | 98 | 11.99 | 3.11 |
| F | 1 | 2.191 | 23.404 | 44.162 | 80.338 | 85 | 10.41 | 2.69 |
| F | 1 | 2.065 | 25.681 | 45.403 | 81.009 | 106 | 12.82 | 3.34 |
| F | 1 | 2.040 | 19.944 | 42.780 | 79.610 | 62 | 7.74 | 1.99 |
| F | 1 | 1.984 | 22.837 | 44.061 | 80.294 | 84 | 10.22 | 2.65 |
| F | 1 | 1.992 | 24.444 | 44.679 | 80.622 | 94 | 11.41 | 2.96 |
| F | 1 | 1.955 | 22.583 | 43.900 | 80.208 | 81 | 9.91 | 2.57 |
| F | 1 | 1.972 | 21.314 | 43.394 | 79.941 | 73 | 8.93 | 2.31 |
| F | 1 | 2.107 | 22.932 | 43.947 | 80.224 | 81 | 10.00 | 2.58 |
| F | 1 | 1.978 | 24.824 | 44.900 | 80.743 | 97 | 11.84 | 3.08 |
| F | 1 | 2.083 | 23.917 | 44.758 | 80.676 | 95 | 11.57 | 3.02 |
| F | 1 | 2.103 | 24.194 | 44.520 | 80.532 | 91 | 11.11 | 2.88 |
| F | 1 | 2.104 | 23.070 | 43.959 | 80.229 | 81 | 10.02 | 2.58 |
| F | 1 | 2.003 | 21.754 | 43.492 | 79.988 | 74 | 9.12 | 2.35 |
| F | 1 | 1.988 | 25.254 | 45.057 | 80.824 | 100 | 12.15 | 3.16 |
| F | 1 | 2.069 | 22.609 | 43.722 | 80.106 | 78 | 9.56 | 2.47 |
| F | 1 | 2.080 | 22.704 | 44.066 | 80.296 | 84 | 10.23 | 2.65 |
| F | 1 | 1.953 | 21.626 | 43.477 | 79.984 | 74 | 9.09 | 2.35 |
| F | 1 | 2.019 | 23.810 | 44.458 | 80.510 | 90 | 10.99 | 2.86 |
| F | 1 | 2.016 | 23.728 | 44.358 | 80.450 | 88 | 10.79 | 2.80 |
| F | 1 | 1.957 | 21.638 | 43.694 | 80.106 | 78 | 9.51 | 2.47 |
| Mg | 1 | 1.939 | 31.896 | 47.898 | 82.322 | 187 | 13.94 | 3.64 |
| Mg | 1 | 1.957 | 32.326 | 48.177 | 82.480 | 193 | 14.37 | 3.76 |
| Mg | 1 | 1.962 | 31.991 | 47.960 | 82.357 | 188 | 14.04 | 3.67 |
| Mg | 1 | 1.953 | 31.553 | 47.675 | 82.200 | 182 | 13.60 | 3.55 |
| K | 1 | 2.634 | 12.509 | 40.264 | 78.307 | 47 | 1.43 | 0.36 |
| K | 1 | 2.603 | 14.277 | 40.733 | 78.545 | 62 | 1.89 | 0.48 |
| K | 1 | 2.652 | 11.614 | 40.064 | 78.205 | 40 | 1.24 | 0.31 |
| K | 1 | 2.623 | 11.980 | 40.171 | 78.259 | 44 | 1.34 | 0.34 |
| K | 1 | 2.658 | 11.579 | 40.060 | 78.204 | 40 | 1.24 | 0.31 |
| K | 1 | 2.678 | 12.381 | 40.224 | 78.286 | 45 | 1.39 | 0.35 |
| K | 1 | 2.509 | 14.102 | 40.721 | 78.540 | 61 | 1.87 | 0.47 |
| K | 1 | 2.574 | 13.169 | 40.454 | 78.403 | 53 | 1.62 | 0.41 |
| K | 1 | 2.695 | 12.718 | 40.324 | 78.338 | 49 | 1.49 | 0.38 |
| K | 1 | 2.607 | 13.008 | 40.413 | 78.383 | 51 | 1.58 | 0.40 |
| K | 1 | 2.585 | 12.617 | 40.316 | 78.333 | 48 | 1.48 | 0.37 |
| K | 1 | 2.695 | 12.331 | 40.210 | 78.279 | 45 | 1.38 | 0.35 |
| Zn | 1 | 1.980 | 18.121 | 42.081 | 79.247 | 177 | 1.92 | 0.49 |
| Zn | 1 | 1.955 | 18.106 | 42.132 | 79.276 | 180 | 1.95 | 0.50 |
| Zn | 1 | 1.972 | 17.986 | 42.048 | 79.230 | 175 | 1.91 | 0.49 |
| Sn | 1 | 2.065 | 11.256 | 40.415 | 78.396 | 160 | 0.53 | 0.14 |
| Sn | 1 | 2.104 | 12.843 | 40.791 | 78.588 | 196 | 0.65 | 0.17 |
| Sn | 1 | 2.036 | 12.135 | 40.891 | 78.652 | 209 | 0.68 | 0.18 |
| Sn | 1 | 2.123 | 13.063 | 40.824 | 78.605 | 199 | 0.66 | 0.17 |
| Sn | 1 | 2.103 | 12.628 | 40.706 | 78.544 | 188 | 0.62 | 0.16 |

### Limits

As a test, six supercells were drawn from the harmonic phonons' own distribution of displacements, with zero-point motion. This is the rms force that the harmonic constants miss in them, as a share of the whole, at the first of 100, 300 and 600 K where it passes 40%. The test's supercell is smaller than the phonons', and has harmonic constants of its own. A large share need not shift an element's mean frequency much.

| T (K) | All atoms of S103 | F | Mg | K | Zn | Sn |
| --- | --- | --- | --- | --- | --- | --- |
| 300 | 35% | 34% | 34% | 38% | 41% | 34% |
| 600 | 48% | 47% | 40% | 59% | 49% | 40% |

The motion is harmonic, so the peaks are symmetric. These values have no error bar of their own. In S103 48% of the rms force at 600 K isn't harmonic, so its values at that temperature and above are rough. For Zn in S103 41% of the rms force isn't harmonic at 300 K, so that element's motion is rough from there. No separate long-range electric term is added to the phonons, so the splitting of longitudinal from transverse optical modes is missing at Γ and rough near it. The K–F shell has no clear end, as the next distance after 3.376 Å is 3.547 Å.

## Carrier masses of K12Mg4Zn3Sn5F36 (S103)

The bands are VASP's, in r²SCAN, with a Hubbard U where the polymorph has one.

The values are those of state S103, which stands for the polymorph.

### The bands

The cell, in Å, is the one relaxed in r²SCAN+rVV10, with 60 atoms. Tensors below are in its Cartesian frame, directions in square brackets are the nearest short multiples of its vectors, within 8°, and k-points are fractions of its reciprocal vectors.

```
    7.0662    -0.0178    -0.0074
    3.4230    10.6576    -0.0094
    2.1011     3.5644    11.4027
```

The density was found in r²SCAN without spin–orbit coupling, in VASP, with plane waves to 500 eV on a 4×3×3 mesh. rVV10, which serves the forces, is left out.

VASP printed these iterations, with the energy, its change and the residuals:

```
       N       E                     dE             d eps       ncg     rms          rms(c)
DAV:   1    -0.560074393855E+03   -0.56007E+03   -0.10294E+01 19755   0.220E+01    0.313E+00
DAV:   2    -0.559955483559E+03    0.11891E+00   -0.13314E+00 21960   0.115E+01    0.200E+00
DAV:   3    -0.559958270451E+03   -0.27869E-02   -0.27416E-01 22800   0.351E+00    0.146E+00
DAV:   4    -0.559965166134E+03   -0.68957E-02   -0.38688E-02 22800   0.165E+00    0.659E-01
DAV:   5    -0.559962136585E+03    0.30295E-02   -0.16832E-02 22800   0.142E+00    0.268E-01
DAV:   6    -0.559962623523E+03   -0.48694E-03   -0.66630E-03 21420   0.468E-01    0.169E-01
DAV:   7    -0.559962419290E+03    0.20423E-03   -0.61109E-04 13515   0.255E-01    0.706E-02
DAV:   8    -0.559961866610E+03    0.55268E-03   -0.48832E-04 12135   0.211E-01    0.408E-02
DAV:   9    -0.559961793409E+03    0.73202E-04   -0.13018E-04  9240   0.145E-01    0.152E-02
DAV:  10    -0.559961785245E+03    0.81641E-05   -0.86952E-05  9120   0.146E-01
   1 F= -.55996179E+03 E0= -.55996179E+03  d E =-.121107E-25
```

Transport needs the bands' slopes within a few kT of each edge, which a uniform mesh smooths over where a valley is narrow. So the levels were found on a 6×4×4 mesh. No band bends sharply enough near an edge to need a finer spacing there. The mesh has 52 distinct k-points. 5 valence and 3 conduction bands come within 1.2 eV of the edges, and BoltzTraP2 fitted each by a Fourier series that reaches 84 Å in real space. The density, the levels and the fit took 4216 s on 60 CPUs (AMD EPYC).

These are the levels in eV that VASP returned at those k-points, beginning with the nearest to either edge. V1 is the highest valence level and C1 the lowest conduction level.

| k | V3 | V2 | V1 | C1 | C2 | C3 |
| --- | --- | --- | --- | --- | --- | --- |
| (0.5, 0.5, 0) | 1.4694 | 1.9678 | 2.1362 | 5.6452 | 6.6981 | 6.8469 |
| (0.5, 0.5, 0.25) | 1.4620 | 1.9602 | 2.1401 | 5.6459 | 6.7417 | 6.8682 |
| (0.167, 0.25, 0.5) | 1.5146 | 1.9641 | 2.1533 | 5.6899 | 6.6708 | 6.8159 |
| (0.5, 0.25, 0) | 1.4774 | 1.9713 | 2.1398 | 5.6469 | 6.6813 | 6.8324 |
| (0.5, 0.5, 0.5) | 1.4535 | 1.9529 | 2.1438 | 5.6470 | 6.7767 | 6.8772 |
| (0.167, 0.25, 0.25) | 1.4724 | 1.9629 | 2.1520 | 5.6779 | 6.6666 | 6.8368 |
| (0.5, 0.25, 0.25) | 1.4699 | 1.9638 | 2.1437 | 5.6474 | 6.7323 | 6.8392 |
| (0.5, 0.25, −0.25) | 1.4707 | 1.9592 | 2.1406 | 5.6478 | 6.7415 | 6.8778 |
| (0.333, 0.25, 0.5) | 1.4877 | 1.9572 | 2.1510 | 5.6632 | 6.7709 | 6.8273 |
| (0.5, 0, 0) | 1.4856 | 1.9748 | 2.1433 | 5.6484 | 6.6754 | 6.7934 |
| (0, 0, 0.5) | 1.5288 | 1.9804 | 2.1507 | 5.7115 | 6.7627 | 6.7933 |
| (0.5, 0.25, 0.5) | 1.4624 | 1.9519 | 2.1443 | 5.6489 | 6.7761 | 6.8913 |
| (0.167, 0, 0.5) | 1.5196 | 1.9721 | 2.1501 | 5.6948 | 6.7436 | 6.8349 |
| (0, 0, 0.25) | 1.4933 | 1.9816 | 2.1500 | 5.7036 | 6.6573 | 6.8409 |
| (0.5, 0, 0.25) | 1.4785 | 1.9628 | 2.1443 | 5.6494 | 6.7364 | 6.8272 |
| (0, 0.25, 0.5) | 1.5205 | 1.9628 | 2.1495 | 5.7025 | 6.5886 | 6.8358 |
| (0, 0, 0) | 1.4342 | 1.9825 | 2.1494 | 5.6957 | 6.5944 | 6.8889 |
| (0.167, 0, 0.25) | 1.4817 | 1.9701 | 2.1492 | 5.6838 | 6.6759 | 6.8301 |
| (0.333, 0.25, 0.25) | 1.4641 | 1.9605 | 2.1492 | 5.6559 | 6.7441 | 6.8435 |
| (0.167, 0, −0.25) | 1.4981 | 1.9812 | 2.1484 | 5.6970 | 6.6606 | 6.8590 |
| (0.5, 0, 0.5) | 1.4703 | 1.9510 | 2.1447 | 5.6509 | 6.7781 | 6.9052 |
| (0, 0.25, 0.25) | 1.4840 | 1.9648 | 2.1481 | 5.6949 | 6.5557 | 6.8511 |
| (0, 0.5, 0.5) | 1.5121 | 1.9457 | 2.1478 | 5.6936 | 6.5019 | 6.8441 |
| (0.167, 0, 0) | 1.4465 | 1.9790 | 2.1477 | 5.6858 | 6.6108 | 6.8718 |
| (0.333, 0.5, 0.25) | 1.4540 | 1.9520 | 2.1398 | 5.6516 | 6.7513 | 6.9111 |
| (0.167, 0.25, −0.25) | 1.4993 | 1.9692 | 2.1476 | 5.6963 | 6.7451 | 6.8211 |
| (0.167, 0.5, 0.5) | 1.5012 | 1.9496 | 2.1470 | 5.6806 | 6.5749 | 6.8522 |
| (0.333, 0, 0.5) | 1.4922 | 1.9576 | 2.1470 | 5.6647 | 6.7539 | 6.8794 |
| (0.333, 0.25, −0.25) | 1.4904 | 1.9673 | 2.1469 | 5.6683 | 6.7451 | 6.8605 |
| (0.167, 0.25, 0) | 1.4468 | 1.9678 | 2.1463 | 5.6839 | 6.7339 | 6.8830 |
| (0.333, 0, −0.25) | 1.4915 | 1.9722 | 2.1462 | 5.6682 | 6.6967 | 6.8585 |
| (0.333, 0, 0.25) | 1.4709 | 1.9604 | 2.1457 | 5.6583 | 6.7047 | 6.8390 |
| (0.333, −0.25, 0.25) | 1.4605 | 1.9516 | 2.1361 | 5.6540 | 6.7249 | 6.8785 |
| (0.333, 0.5, 0.5) | 1.4732 | 1.9532 | 2.1450 | 5.6573 | 6.7125 | 6.8700 |
| (0.333, 0.25, 0) | 1.4695 | 1.9708 | 2.1448 | 5.6611 | 6.7204 | 6.8732 |
| (0.333, 0, 0) | 1.4719 | 1.9752 | 2.1446 | 5.6620 | 6.6474 | 6.8324 |
| (0.167, −0.25, 0.5) | 1.5061 | 1.9570 | 2.1441 | 5.6853 | 6.6137 | 6.8792 |
| (0, 0.25, −0.25) | 1.4900 | 1.9606 | 2.1437 | 5.7003 | 6.7167 | 6.8475 |
| (0, 0.25, 0) | 1.4324 | 1.9626 | 2.1425 | 5.6928 | 6.6392 | 6.8955 |
| (0.167, −0.25, −0.25) | 1.4874 | 1.9664 | 2.1423 | 5.6889 | 6.5430 | 6.8606 |
| (0, 0.5, 0.25) | 1.4808 | 1.9428 | 2.1422 | 5.6916 | 6.5747 | 6.8701 |
| (0.167, 0.5, −0.25) | 1.4885 | 1.9536 | 2.1416 | 5.6883 | 6.5782 | 6.8560 |
| (0.167, 0.5, 0.25) | 1.4636 | 1.9439 | 2.1415 | 5.6727 | 6.6893 | 6.8905 |
| (0.333, 0.5, −0.25) | 1.4783 | 1.9625 | 2.1415 | 5.6634 | 6.6696 | 6.8536 |
| (0.333, 0.5, 0) | 1.4616 | 1.9615 | 2.1360 | 5.6578 | 6.7015 | 6.8665 |
| (0.333, −0.25, 0.5) | 1.4782 | 1.9533 | 2.1411 | 5.6587 | 6.7061 | 6.9081 |
| (0.333, −0.25, −0.25) | 1.4795 | 1.9676 | 2.1407 | 5.6633 | 6.6315 | 6.8593 |
| (0.333, −0.25, 0) | 1.4636 | 1.9662 | 2.1355 | 5.6590 | 6.6289 | 6.8491 |
| (0.167, −0.25, 0.25) | 1.4727 | 1.9513 | 2.1385 | 5.6786 | 6.7150 | 6.8559 |
| (0, 0.5, 0) | 1.4301 | 1.9399 | 2.1367 | 5.6894 | 6.7306 | 6.8748 |
| (0.167, −0.25, 0) | 1.4420 | 1.9607 | 2.1366 | 5.6823 | 6.5942 | 6.8764 |
| (0.167, 0.5, 0) | 1.4423 | 1.9479 | 2.1361 | 5.6800 | 6.7180 | 6.8707 |

BoltzTraP2 returned 2.1542 eV for the valence band's top and 5.6450 eV for the conduction band's bottom. Their difference is a gap of 3.491 eV, against 3.457 eV in the run that relaxed the cell, which had rVV10 and other settings. A semilocal gap is too narrow, and a hybrid functional widens it by mixing in exact exchange. In separate runs in our DFT code, the dielectric-dependent hybrid of r²SCAN made this state's gap 2.574 eV wider than r²SCAN did, so for transport the two sides were moved that much further apart. That matters only for carriers that heat excites across it, and leaves the masses as they are.

A series can swing between its points, so 40 further k-points beside the edges were calculated and kept out of the fit:

| k | V1 calculated | V1 fitted | C1 calculated | C1 fitted |
| --- | --- | --- | --- | --- |
| (0.005, −0.018, 0.239) | 2.1496 | 2.1497 | 5.7030 | 5.7031 |
| (−0.026, −0.013, 0.278) | 2.1497 | 2.1499 | 5.7062 | 5.7062 |
| (−0.016, 0.048, 0.179) | 2.1499 | 2.1499 | 5.6998 | 5.6999 |
| (−0.068, 0.088, 0.307) | 2.1493 | 2.1494 | 5.7042 | 5.7042 |
| (0.005, −0.018, 0.489) | 2.1506 | 2.1507 | 5.7114 | 5.7114 |
| (−0.026, −0.013, −0.472) | 2.1507 | 2.1508 | 5.7106 | 5.7106 |
| (−0.016, 0.048, 0.429) | 2.1506 | 2.1507 | 5.7101 | 5.7100 |
| (−0.068, 0.088, −0.443) | 2.1488 | 2.1490 | 5.7053 | 5.7053 |
| (0.171, 0.232, 0.239) | 2.1523 | 2.1522 | 5.6776 | 5.6776 |
| (0.14, 0.237, 0.278) | 2.1527 | 2.1526 | 5.6827 | 5.6827 |
| (0.15, 0.298, 0.179) | 2.1485 | 2.1484 | 5.6782 | 5.6782 |
| (0.099, 0.338, 0.307) | 2.1496 | 2.1496 | 5.6851 | 5.6852 |
| (0.171, 0.232, 0.489) | 2.1536 | 2.1536 | 5.6894 | 5.6893 |
| (0.14, 0.237, −0.472) | 2.1527 | 2.1527 | 5.6958 | 5.6956 |
| (0.15, 0.298, 0.429) | 2.1528 | 2.1529 | 5.6859 | 5.6859 |
| (0.099, 0.338, −0.443) | 2.1499 | 2.1499 | 5.6963 | 5.6963 |
| (0.338, 0.232, 0.489) | 2.1510 | 2.1510 | 5.6625 | 5.6625 |
| (0.307, 0.237, −0.472) | 2.1517 | 2.1516 | 5.6686 | 5.6687 |
| (0.317, 0.298, 0.429) | 2.1511 | 2.1510 | 5.6613 | 5.6613 |
| (0.265, 0.338, −0.443) | 2.1507 | 2.1506 | 5.6737 | 5.6737 |
| (−0.495, 0.232, −0.011) | 2.1399 | 2.1399 | 5.6470 | 5.6471 |
| (0.474, 0.237, 0.028) | 2.1412 | 2.1412 | 5.6474 | 5.6474 |
| (0.484, 0.298, −0.071) | 2.1390 | 2.1390 | 5.6471 | 5.6471 |
| (0.432, 0.338, 0.057) | 2.1402 | 2.1403 | 5.6480 | 5.6481 |
| (−0.495, 0.232, 0.239) | 2.1436 | 2.1436 | 5.6477 | 5.6476 |
| (0.474, 0.237, 0.278) | 2.1449 | 2.1450 | 5.6476 | 5.6476 |
| (0.484, 0.298, 0.179) | 2.1420 | 2.1421 | 5.6464 | 5.6464 |
| (0.432, 0.338, 0.307) | 2.1451 | 2.1452 | 5.6476 | 5.6475 |
| (−0.495, 0.482, −0.011) | 2.1362 | 2.1362 | 5.6452 | 5.6452 |
| (0.474, 0.487, 0.028) | 2.1364 | 2.1363 | 5.6454 | 5.6454 |
| (0.484, −0.452, −0.071) | 2.1369 | 2.1369 | 5.6457 | 5.6457 |
| (0.432, −0.412, 0.057) | 2.1354 | 2.1355 | 5.6467 | 5.6468 |
| (−0.495, 0.482, 0.239) | 2.1401 | 2.1401 | 5.6460 | 5.6460 |
| (0.474, 0.487, 0.278) | 2.1408 | 2.1408 | 5.6454 | 5.6454 |
| (0.484, −0.452, 0.179) | 2.1379 | 2.1379 | 5.6452 | 5.6453 |
| (0.432, −0.412, 0.307) | 2.1393 | 2.1394 | 5.6459 | 5.6459 |
| (−0.495, 0.482, 0.489) | 2.1438 | 2.1438 | 5.6470 | 5.6470 |
| (0.474, 0.487, −0.472) | 2.1439 | 2.1439 | 5.6474 | 5.6474 |
| (0.484, −0.452, 0.429) | 2.1431 | 2.1431 | 5.6467 | 5.6467 |
| (0.432, −0.412, −0.443) | 2.1432 | 2.1432 | 5.6493 | 5.6492 |

Over all the bands, weighted by how near each level is to its edge, the root mean square miss is 0.1 meV. The series overshoots the calculated edges by 1 meV at most.

### Valleys and band edges

A valley is a minimum of a band's distance from the gap. Minima with a barrier of under 15 meV between them count as one valley, which is placed at a point of symmetry if it holds one, and its depth is that of its lowest point. These lie within 0.3 eV of their edge. Copies are those that symmetry makes, less any that are joined in that way, and more copies or bands hold more carriers at the same energy.

| Carriers | k | Depth (eV) | Copies | Bands |
| --- | --- | --- | --- | --- |
| holes | (0, 0, 0.5) | 0.000 | 1 | 1 |
| holes | (0, 0, 0) | 0.171 | 1 | 1 |
| electrons | (0.5, 0.5, 0) | 0.000 | 1 | 1 |

The highest valence band is 0.02 eV wide among the calculated points, and the lowest conduction band 0.07 eV.

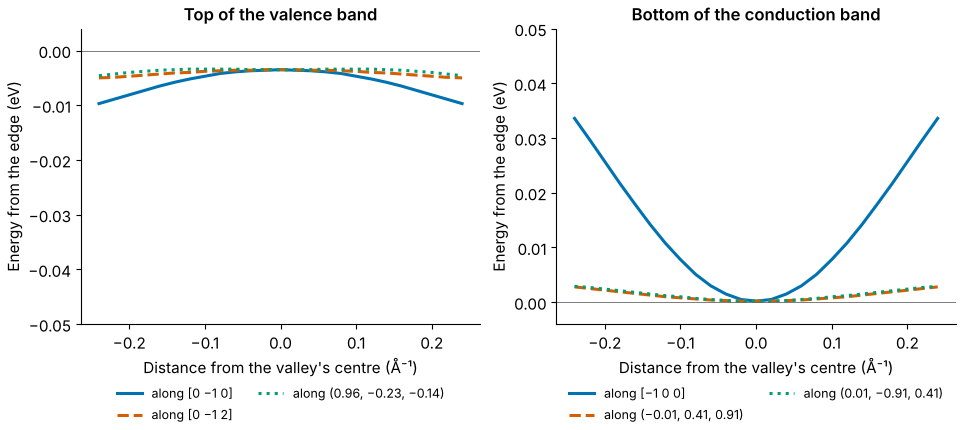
The interpolated bands of K12Mg4Zn3Sn5F36 (S103) near each edge, in r²SCAN, along the three principal axes of that side's conductivity. Thick lines are the band at the edge, and thin ones any of the next three that come into view. The two panels have their own scales.

The band at the holes' edge, in eV from that edge, through k = (0, 0, 0.5):

| Distance (Å⁻¹) | Along [0 −1 0] | Along [0 −1 2] | Along (0.96, −0.23, −0.14) |
| --- | --- | --- | --- |
| −0.24 | −0.0097 | −0.0050 | −0.0046 |
| −0.22 | −0.0089 | −0.0049 | −0.0043 |
| −0.20 | −0.0081 | −0.0047 | −0.0040 |
| −0.18 | −0.0073 | −0.0045 | −0.0038 |
| −0.16 | −0.0065 | −0.0043 | −0.0036 |
| −0.14 | −0.0058 | −0.0041 | −0.0035 |
| −0.12 | −0.0052 | −0.0040 | −0.0034 |
| −0.10 | −0.0047 | −0.0038 | −0.0034 |
| −0.08 | −0.0042 | −0.0037 | −0.0034 |
| −0.06 | −0.0039 | −0.0036 | −0.0034 |
| −0.04 | −0.0037 | −0.0036 | −0.0035 |
| −0.02 | −0.0036 | −0.0035 | −0.0035 |
| 0.00 | −0.0035 | −0.0035 | −0.0035 |
| 0.02 | −0.0036 | −0.0035 | −0.0035 |
| 0.04 | −0.0037 | −0.0036 | −0.0035 |
| 0.06 | −0.0039 | −0.0036 | −0.0034 |
| 0.08 | −0.0042 | −0.0037 | −0.0034 |
| 0.10 | −0.0047 | −0.0038 | −0.0034 |
| 0.12 | −0.0052 | −0.0040 | −0.0034 |
| 0.14 | −0.0058 | −0.0041 | −0.0035 |
| 0.16 | −0.0065 | −0.0043 | −0.0036 |
| 0.18 | −0.0073 | −0.0045 | −0.0038 |
| 0.20 | −0.0081 | −0.0047 | −0.0040 |
| 0.22 | −0.0089 | −0.0049 | −0.0043 |
| 0.24 | −0.0097 | −0.0050 | −0.0046 |

Its rise is its mean move away from the gap at ±0.04 Å⁻¹, and a parabola has m/mₑ = 3.81 eV Å² × k² over that rise. These masses are the fitted series' at this one point, and the next section's average over all the warm carriers.

| Along | Rise (meV) | Mass (mₑ) |
| --- | --- | --- |
| [0 −1 0] | 0.20 | flat |
| [0 −1 2] | 0.10 | flat |
| (0.96, −0.23, −0.14) | 0.00 | flat |

The band at the electrons' edge, in eV from that edge, through k = (0.5, 0.5, 0):

| Distance (Å⁻¹) | Along [−1 0 0] | Along (−0.01, 0.41, 0.91) | Along (0.01, −0.91, 0.41) |
| --- | --- | --- | --- |
| −0.24 | 0.0336 | 0.0028 | 0.0029 |
| −0.22 | 0.0297 | 0.0025 | 0.0027 |
| −0.20 | 0.0257 | 0.0022 | 0.0024 |
| −0.18 | 0.0217 | 0.0019 | 0.0021 |
| −0.16 | 0.0179 | 0.0016 | 0.0018 |
| −0.14 | 0.0142 | 0.0013 | 0.0015 |
| −0.12 | 0.0108 | 0.0010 | 0.0012 |
| −0.10 | 0.0078 | 0.0008 | 0.0010 |
| −0.08 | 0.0051 | 0.0006 | 0.0007 |
| −0.06 | 0.0030 | 0.0004 | 0.0005 |
| −0.04 | 0.0015 | 0.0003 | 0.0003 |
| −0.02 | 0.0005 | 0.0002 | 0.0002 |
| 0.00 | 0.0002 | 0.0002 | 0.0002 |
| 0.02 | 0.0005 | 0.0002 | 0.0002 |
| 0.04 | 0.0015 | 0.0003 | 0.0003 |
| 0.06 | 0.0030 | 0.0004 | 0.0005 |
| 0.08 | 0.0051 | 0.0006 | 0.0007 |
| 0.10 | 0.0078 | 0.0008 | 0.0010 |
| 0.12 | 0.0108 | 0.0010 | 0.0012 |
| 0.14 | 0.0142 | 0.0013 | 0.0015 |
| 0.16 | 0.0179 | 0.0016 | 0.0018 |
| 0.18 | 0.0217 | 0.0019 | 0.0021 |
| 0.20 | 0.0257 | 0.0022 | 0.0024 |
| 0.22 | 0.0297 | 0.0025 | 0.0027 |
| 0.24 | 0.0336 | 0.0028 | 0.0029 |

Its rises and masses are found in the same way.

| Along | Rise (meV) | Mass (mₑ) |
| --- | --- | --- |
| [−1 0 0] | 1.30 | 4.7 |
| (−0.01, 0.41, 0.91) | 0.10 | flat |
| (0.01, −0.91, 0.41) | 0.10 | flat |

### Effective masses

The mass that counts for conduction averages over every valley and band that the carriers occupy. With one time τ between collisions, σ = ne²τ/m, so the calculated σ/τ and n give the tensor 1/m without any knowledge of τ.

For holes at 300 K, BoltzTraP2 returned these densities and conductivities, with σ/τ in 10¹⁶ S/(m s):

| Fermi level into the band (eV) | Holes per cm³ | xx | xy | xz | yy | yz | zz |
| --- | --- | --- | --- | --- | --- | --- | --- |
| −0.300 | 1.46×10¹⁶ | 0.0001 | 0.0001 | 0.0000 | 0.0003 | 0.0000 | 0.0002 |
| −0.280 | 3.16×10¹⁶ | 0.0002 | 0.0001 | 0.0000 | 0.0007 | 0.0000 | 0.0004 |
| −0.260 | 6.86×10¹⁶ | 0.0005 | 0.0003 | 0.0001 | 0.0015 | 0.0000 | 0.0008 |
| −0.240 | 1.49×10¹⁷ | 0.0011 | 0.0006 | 0.0001 | 0.0033 | 0.0001 | 0.0017 |
| −0.220 | 3.22×10¹⁷ | 0.0024 | 0.0013 | 0.0003 | 0.0071 | 0.0002 | 0.0038 |
| −0.200 | 6.98×10¹⁷ | 0.0052 | 0.0027 | 0.0007 | 0.0154 | 0.0005 | 0.0082 |
| −0.180 | 1.51×10¹⁸ | 0.0114 | 0.0059 | 0.0014 | 0.0334 | 0.0010 | 0.0177 |
| −0.160 | 3.28×10¹⁸ | 0.0246 | 0.0129 | 0.0031 | 0.0723 | 0.0023 | 0.0384 |
| −0.140 | 7.09×10¹⁸ | 0.0531 | 0.0278 | 0.0067 | 0.1563 | 0.0049 | 0.0830 |
| −0.120 | 1.53×10¹⁹ | 0.1143 | 0.0598 | 0.0144 | 0.3364 | 0.0105 | 0.1786 |
| −0.100 | 3.29×10¹⁹ | 0.2439 | 0.1278 | 0.0308 | 0.7181 | 0.0223 | 0.3813 |
| −0.080 | 7.02×10¹⁹ | 0.5116 | 0.2687 | 0.0646 | 1.5064 | 0.0468 | 0.8007 |

Between those rows, the 1.0×10¹⁷ holes per cm³ of a net doping of 10¹⁷ have this σ/τ, in the same unit:

```
    0.000751     0.000393     0.000095
    0.000393     0.002210     0.000069
    0.000095     0.000069     0.001173
```

Dividing by ne²/mₑ = 0.2818, also in that unit, gives 1/m in 1/mₑ:

```
    0.00266     0.00139     0.00034
    0.00139     0.00784     0.00024
    0.00034     0.00024     0.00416
```

Its principal masses are over 30 along [0 1 0], over 30 along [0 −1 2] and over 30 along (0.96, −0.23, −0.14). The conductivity mass of grains side by side is their harmonic mean, 205 mₑ, which says only that the band is flat and its carriers are localised. The Fermi level lies 0.250 eV from the edge, inside the gap, where one parabolic band of free electrons would hold 1.57×10¹⁵ per cm³. The density-of-states mass is therefore (1.00×10¹⁷/1.57×10¹⁵)^(2/3) = 16.0 mₑ.

With four different tenths of the k-points left out of the fit, though never the two at the edges, the conductivity mass is 212.3, 206.5, 204.9 and 206.4. Its largest change, 7.8 mₑ, is taken as the error from the sampling.

For electrons at 300 K, BoltzTraP2 returned these densities and conductivities, with σ/τ in 10¹⁶ S/(m s):

| Fermi level into the band (eV) | Electrons per cm³ | xx | xy | xz | yy | yz | zz |
| --- | --- | --- | --- | --- | --- | --- | --- |
| −0.290 | 1.35×10¹⁶ | 0.0028 | 0.0000 | 0.0000 | 0.0002 | 0.0001 | 0.0003 |
| −0.270 | 2.92×10¹⁶ | 0.0060 | 0.0001 | 0.0000 | 0.0004 | 0.0002 | 0.0007 |
| −0.250 | 6.33×10¹⁶ | 0.0130 | 0.0002 | 0.0001 | 0.0008 | 0.0004 | 0.0014 |
| −0.230 | 1.37×10¹⁷ | 0.0283 | 0.0004 | 0.0002 | 0.0017 | 0.0008 | 0.0031 |
| −0.210 | 2.98×10¹⁷ | 0.0613 | 0.0008 | 0.0004 | 0.0037 | 0.0018 | 0.0068 |
| −0.190 | 6.45×10¹⁷ | 0.1327 | 0.0017 | 0.0010 | 0.0080 | 0.0038 | 0.0147 |
| −0.170 | 1.40×10¹⁸ | 0.2875 | 0.0036 | 0.0021 | 0.0173 | 0.0083 | 0.0319 |
| −0.150 | 3.03×10¹⁸ | 0.6223 | 0.0079 | 0.0045 | 0.0375 | 0.0179 | 0.0691 |
| −0.130 | 6.54×10¹⁸ | 1.3443 | 0.0169 | 0.0097 | 0.0811 | 0.0387 | 0.1494 |
| −0.110 | 1.41×10¹⁹ | 2.8929 | 0.0363 | 0.0206 | 0.1748 | 0.0833 | 0.3219 |
| −0.090 | 3.03×10¹⁹ | 6.1737 | 0.0767 | 0.0426 | 0.3739 | 0.1781 | 0.6886 |
| −0.070 | 6.43×10¹⁹ | 12.9455 | 0.1576 | 0.0831 | 0.7881 | 0.3745 | 1.4509 |

Between those rows, the 1.0×10¹⁷ electrons per cm³ of a net doping of 10¹⁷ have this σ/τ, in the same unit:

```
    0.020590     0.000260     0.000151
    0.000260     0.001242     0.000592
    0.000151     0.000592     0.002287
```

Dividing by ne²/mₑ = 0.2818, also in that unit, gives 1/m in 1/mₑ:

```
    0.07307     0.00092     0.00054
    0.00092     0.00441     0.00210
    0.00054     0.00210     0.00812
```

Its principal masses are 14 along [1 0 0], over 30 along (−0.01, 0.41, 0.91) and over 30 along (−0.01, 0.91, −0.41). The conductivity mass of grains side by side is their harmonic mean, 35.1 mₑ, which says only that the band is flat and its carriers are localised. The Fermi level lies 0.238 eV from the edge, inside the gap, where one parabolic band of free electrons would hold 2.50×10¹⁵ per cm³. The density-of-states mass is therefore (1.00×10¹⁷/2.50×10¹⁵)^(2/3) = 11.7 mₑ.

With four different tenths of the k-points left out of the fit, though never the two at the edges, the conductivity mass is 35.26, 34.95, 35.24 and 35.21. Its largest change, 0.20 mₑ, is taken as the error from the sampling. BoltzTraP2's four fits and sums, for both carriers, took 9 s on 4 CPUs (Intel Xeon @ 2.80GHz).

Hotter carriers reach further from the edge, where a band is no longer a parabola and other valleys begin:

| Carriers | T (K) | Lightest | Middle | Heaviest | Conductivity mass | Density-of-states mass |
| --- | --- | --- | --- | --- | --- | --- |
| holes | 300 | over 30 | over 30 | over 30 | over 30 | 16.0 |
| holes | 600 | over 30 | over 30 | over 30 | over 30 | 9.19 |
| holes | 900 | over 30 | over 30 | over 30 | over 30 | 6.66 |
| electrons | 300 | 13.7 | over 30 | over 30 | over 30 | 11.7 |
| electrons | 600 | 25.1 | over 30 | over 30 | over 30 | 7.46 |
| electrons | 900 | over 30 | over 30 | over 30 | over 30 | 5.48 |

### The undoped crystal

A band holds carriers as N = 2(m kT/2πħ²)^(3/2) levels at its edge would, with m the density-of-states mass above. Heat then excites nᵢ = √(N_c N_v) exp(−E_g/2kT) of each kind. The gap is 3.491 + 2.574 = 6.065 eV, with the correction from the dielectric-dependent hybrid of r²SCAN, and is kept at its value for atoms at rest.

| T (K) | N_c (per cm³) | N_v (per cm³) | E_g/2kT | nᵢ (per cm³) | Fermi level above the valence top (eV) |
| --- | --- | --- | --- | --- | --- |
| 300 | 1.00×10²¹ | 1.60×10²¹ | 117.30 | 1.45×10⁻³⁰ | 3.038 |
| 600 | 1.45×10²¹ | 1.98×10²¹ | 58.65 | 5.72×10⁻⁵ | 3.041 |
| 900 | 1.67×10²¹ | 2.24×10²¹ | 39.10 | 20200 | 3.044 |

### Limits

A mass's error bar is its largest change when a tenth of the k-points is left out of the fit. That covers the sampling alone, and not the functional or the model. Spin–orbit coupling is left out of S103, though heavy elements make up much of a band edge in the run that relaxed the cell, so that side's mass is uncertain. No Boltzmann mobility is given for holes. The holes' conductivity mass is over 3 electron masses, so they would go only about an atomic spacing between collisions, and band transport doesn't describe them. No Boltzmann mobility is given for electrons. The electrons' conductivity mass is over 3 electron masses, so they would go only about an atomic spacing between collisions, and band transport doesn't describe them. Whether the crystal can be doped is a question for its defects.

## Thermoelectric transport in K12Mg4Zn3Sn5F36 (S103)

The bands are VASP's, in r²SCAN, with a Hubbard U where the polymorph has one.

The values are those of state S103, which stands for the polymorph. The bands, and any rates of scattering, are those of the calculation of the carriers.

### From the bands alone

The Seebeck coefficient S is the mean entropy that a carrier takes with it, over its charge. It depends on how the time between collisions changes with energy, and not on its size, so with few carriers, all of one kind, the bands nearly settle it. Rigid bands are filled to each doping. Two simple models show how much it hangs on the scattering: one time for all carriers, and a rate in proportion to the density of states, as sound waves give. σ/τ is the conductivity for each second of that one time. A mean S is tr(σS)/tr σ, in which each direction counts by its conductivity, so off-diagonal terms can put it outside the three entries shown. The second model's rate can turn the sign of S, which is that model's doing and no prediction. Where heat excites about as many carriers as the doping gives, electrons and holes cancel in S, which then hangs on the gap and on the ratio of their times.

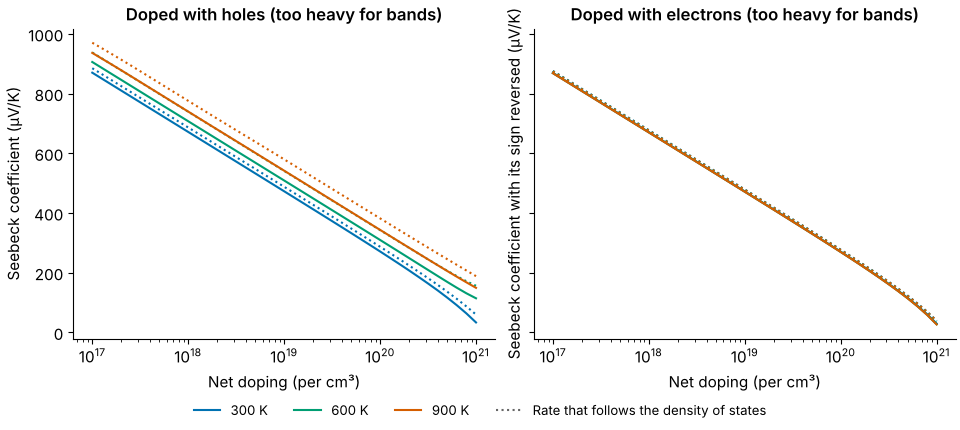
The Seebeck coefficient of K12Mg4Zn3Sn5F36 (S103) from its bands alone, for grains side by side. Solid lines give every carrier the same time between collisions, and dotted ones a rate of scattering in proportion to the density of states. Where the carriers are too heavy for bands, the values are only formal.

With holes, which are too heavy for band transport, so that these are formal values, BoltzTraP2's sums give the following, with S in μV/K:

| T (K) | Net doping per cm³ | Fermi level into the band (eV) | S xx | S yy | S zz | Mean S | Mean S in the second model | σ/τ (S/(m s)) |
| --- | --- | --- | --- | --- | --- | --- | --- | --- |
| 300 | 10¹⁷ | −0.250 | +868 | +869 | +872 | +870 | +885 | 1.38×10¹³ |
| 300 | 3×10¹⁷ | −0.222 | +773 | +775 | +777 | +775 | +790 | 4.13×10¹³ |
| 300 | 10¹⁸ | −0.191 | +669 | +671 | +674 | +672 | +687 | 1.38×10¹⁴ |
| 300 | 3×10¹⁸ | −0.162 | +575 | +576 | +579 | +577 | +592 | 4.13×10¹⁴ |
| 300 | 10¹⁹ | −0.131 | +471 | +472 | +475 | +473 | +488 | 1.37×10¹⁵ |
| 300 | 3×10¹⁹ | −0.102 | +375 | +377 | +379 | +378 | +393 | 4.08×10¹⁵ |
| 300 | 10²⁰ | −0.071 | +269 | +270 | +273 | +271 | +287 | 1.32×10¹⁶ |
| 300 | 3×10²⁰ | −0.040 | +167 | +168 | +171 | +169 | +187 | 3.62×10¹⁶ |
| 300 | 10²¹ | +0.003 | +30 | +33 | +35 | +34 | +60 | 8.00×10¹⁶ |
| 600 | 10¹⁷ | −0.511 | +895 | +910 | +905 | +906 | +938 | 7.68×10¹² |
| 600 | 3×10¹⁷ | −0.455 | +801 | +816 | +810 | +811 | +843 | 2.30×10¹³ |
| 600 | 10¹⁸ | −0.392 | +697 | +712 | +707 | +707 | +739 | 7.68×10¹³ |
| 600 | 3×10¹⁸ | −0.336 | +602 | +617 | +612 | +613 | +645 | 2.30×10¹⁴ |
| 600 | 10¹⁹ | −0.273 | +498 | +514 | +508 | +509 | +541 | 7.65×10¹⁴ |
| 600 | 3×10¹⁹ | −0.216 | +403 | +419 | +413 | +414 | +447 | 2.28×10¹⁵ |
| 600 | 10²⁰ | −0.152 | +299 | +315 | +309 | +310 | +343 | 7.43×10¹⁵ |
| 600 | 3×10²⁰ | −0.091 | +201 | +220 | +213 | +214 | +249 | 2.08×10¹⁶ |
| 600 | 10²¹ | −0.009 | +94 | +124 | +110 | +114 | +156 | 5.42×10¹⁶ |
| 900 | 10¹⁷ | −0.777 | +921 | +943 | +934 | +936 | +970 | 6.11×10¹² |
| 900 | 3×10¹⁷ | −0.692 | +828 | +848 | +844 | +844 | +879 | 1.84×10¹³ |
| 900 | 10¹⁸ | −0.598 | +724 | +744 | +740 | +740 | +776 | 6.13×10¹³ |
| 900 | 3×10¹⁸ | −0.513 | +630 | +650 | +646 | +645 | +682 | 1.84×10¹⁴ |
| 900 | 10¹⁹ | −0.420 | +527 | +546 | +543 | +542 | +580 | 6.12×10¹⁴ |
| 900 | 3×10¹⁹ | −0.334 | +432 | +451 | +448 | +447 | +485 | 1.83×10¹⁵ |
| 900 | 10²⁰ | −0.238 | +328 | +348 | +344 | +344 | +382 | 6.01×10¹⁵ |
| 900 | 3×10²⁰ | −0.147 | +232 | +254 | +250 | +249 | +289 | 1.73×10¹⁶ |
| 900 | 10²¹ | −0.029 | +129 | +153 | +150 | +149 | +189 | 5.14×10¹⁶ |

With four different tenths of the k-points left out of the fit, the mean S at 300 K and 10¹⁹ holes per cm³ is +472.8, +473.0, +472.8 and +472.8.

With electrons, which are too heavy for band transport, so that these are formal values, BoltzTraP2's sums give the following, with S in μV/K:

| T (K) | Net doping per cm³ | Fermi level into the band (eV) | S xx | S yy | S zz | Mean S | Mean S in the second model | σ/τ (S/(m s)) |
| --- | --- | --- | --- | --- | --- | --- | --- | --- |
| 300 | 10¹⁷ | −0.238 | −867 | −891 | −885 | −869 | −876 | 8.04×10¹³ |
| 300 | 3×10¹⁷ | −0.210 | −772 | −796 | −790 | −775 | −781 | 2.41×10¹⁴ |
| 300 | 10¹⁸ | −0.179 | −668 | −692 | −687 | −671 | −678 | 8.04×10¹⁴ |
| 300 | 3×10¹⁸ | −0.150 | −573 | −598 | −592 | −576 | −583 | 2.41×10¹⁵ |
| 300 | 10¹⁹ | −0.119 | −469 | −494 | −488 | −472 | −479 | 8.01×10¹⁵ |
| 300 | 3×10¹⁹ | −0.090 | −374 | −398 | −393 | −377 | −383 | 2.39×10¹⁶ |
| 300 | 10²⁰ | −0.058 | −268 | −293 | −286 | −270 | −277 | 7.77×10¹⁶ |
| 300 | 3×10²⁰ | −0.026 | −165 | −192 | −184 | −168 | −175 | 2.16×10¹⁷ |
| 300 | 10²¹ | +0.020 | −25 | −59 | −48 | −30 | −39 | 5.00×10¹⁷ |
| 600 | 10¹⁷ | −0.495 | −867 | −883 | −878 | −869 | −875 | 4.47×10¹³ |
| 600 | 3×10¹⁷ | −0.438 | −772 | −788 | −783 | −774 | −780 | 1.34×10¹⁴ |
| 600 | 10¹⁸ | −0.376 | −668 | −685 | −680 | −670 | −676 | 4.46×10¹⁴ |
| 600 | 3×10¹⁸ | −0.319 | −574 | −590 | −585 | −576 | −582 | 1.34×10¹⁵ |
| 600 | 10¹⁹ | −0.257 | −470 | −486 | −481 | −472 | −478 | 4.45×10¹⁵ |
| 600 | 3×10¹⁹ | −0.200 | −374 | −390 | −386 | −376 | −382 | 1.32×10¹⁶ |
| 600 | 10²⁰ | −0.136 | −268 | −284 | −279 | −270 | −276 | 4.29×10¹⁶ |
| 600 | 3×10²⁰ | −0.073 | −165 | −182 | −177 | −167 | −174 | 1.18×10¹⁷ |
| 600 | 10²¹ | +0.013 | −25 | −43 | −37 | −27 | −37 | 2.65×10¹⁷ |
| 900 | 10¹⁷ | −0.754 | −867 | −878 | −875 | −868 | −874 | 3.06×10¹³ |
| 900 | 3×10¹⁷ | −0.669 | −772 | −784 | −780 | −774 | −780 | 9.17×10¹³ |
| 900 | 10¹⁸ | −0.576 | −668 | −680 | −676 | −670 | −676 | 3.06×10¹⁴ |
| 900 | 3×10¹⁸ | −0.490 | −574 | −585 | −582 | −575 | −582 | 9.16×10¹⁴ |
| 900 | 10¹⁹ | −0.397 | −470 | −482 | −478 | −471 | −478 | 3.05×10¹⁵ |
| 900 | 3×10¹⁹ | −0.311 | −374 | −386 | −383 | −376 | −383 | 9.06×10¹⁵ |
| 900 | 10²⁰ | −0.215 | −268 | −280 | −276 | −269 | −276 | 2.93×10¹⁶ |
| 900 | 3×10²⁰ | −0.122 | −165 | −178 | −174 | −167 | −174 | 8.06×10¹⁶ |
| 900 | 10²¹ | +0.006 | −25 | −39 | −35 | −27 | −39 | 1.79×10¹⁷ |

With four different tenths of the k-points left out of the fit, the mean S at 300 K and 10¹⁹ electrons per cm³ is −471.9, −472.0, −471.9 and −472.1.

### Limits

The error bar on a Seebeck coefficient from the bands alone is its largest change when a tenth of the k-points is left out of the fit. That covers the sampling alone, and not the functional or the model. Spin–orbit coupling is left out of S103, though heavy elements make up much of a band edge in the run that relaxed the cell, so that side's mass is uncertain. No power factor is given for holes. The holes' conductivity mass is over 3 electron masses, so they would go only about an atomic spacing between collisions, and band transport doesn't describe them. No power factor is given for electrons. The electrons' conductivity mass is over 3 electron masses, so they would go only about an atomic spacing between collisions, and band transport doesn't describe them. The holes are so heavy that they may hop, and the Seebeck coefficient of a band then doesn't apply. The electrons are so heavy that they may hop, and the Seebeck coefficient of a band then doesn't apply. The bands are taken as rigid, and as they are at 0 K. Whether the crystal can be doped so far, or survives these temperatures, isn't decided here.
